# Simulated properties of Ta5Sb4As5Se8N18, polymorph S8

The nominal charges in Ta5Sb4As5Se8N18 are Ta +5, Sb +5, As +5, Se -2 and N -3. A structure search gave the polymorphs and their orderings their names. “The learned potential” is the interatomic potential of that search. These logs supplement a report on the compound, whose other calculations supply the inputs that aren't derived here.

S8, an ordered state, as relaxed in r²SCAN+rVV10 with no U, in fractional coordinates:
P1; a 3.551, b 11.646, c 21.617, α 94.8, β 93.5, γ 98.7
Ta 0.149 0.939 0.814
Ta 0.489 0.612 0.825
Ta 0.868 0.431 0.741
Ta 0.337 0.294 0.841
Ta 0.717 0.122 0.751
Sb 0.340 0.057 0.168
Sb 0.219 0.203 0.648
Sb 0.587 0.656 0.034
Sb 0.013 0.476 0.077
As 0.730 0.953 0.010
As 0.313 0.093 0.046
As 0.669 0.680 0.222
As 0.721 0.015 0.904
As 0.089 0.536 0.200
Se 0.337 0.439 0.646
Se 0.928 0.218 0.189
Se 0.461 0.484 0.920
Se 0.121 0.974 0.692
Se 0.091 0.763 0.894
Se 0.835 0.225 0.928
Se 0.557 0.793 0.762
Se 0.695 0.795 0.136
N 0.540 0.004 0.353
N 0.986 0.693 0.616
N 0.586 0.510 0.475
N 0.817 0.290 0.794
N 0.541 0.316 0.330
N 0.372 0.941 0.318
N 0.962 0.591 0.780
N 0.216 0.161 0.470
N 0.387 0.436 0.786
N 0.091 0.223 0.443
N 0.681 0.923 0.495
N 0.186 0.666 0.368
N 0.105 0.717 0.409
N 0.612 0.951 0.542
N 0.597 0.411 0.331
N 0.712 0.443 0.499
N 0.100 0.710 0.571
N 0.238 0.120 0.808
Ta has 5 to 7 Se/N at 1.95–2.82 Å; Sb has 2 or 6 Se at 2.57–4.16 Å (uncounted ones from 3.51, among them N); As has 0 or 1 Se at 2.38–2.43 Å; N–N contacts of 1.10 Å; As–As contacts of 2.44–2.47 Å.
By those neighbours, the Ta polyhedra share corners and edges with one another and form sheets; the Sb polyhedra share corners and edges with one another and form isolated groups and chains; no two As share an anion. All the bonds between cations and anions together form isolated groups and sheets.

A calculation below may use another cell or other axes, or relax the structure again.

## Charges and bonding of Ta5Sb4As5Se8N18 in polymorph S8

It is one ordered structure, in space group P1.

Bader's analysis divides space at the surfaces across which the electron density has no gradient, so that each nucleus has a basin. The basins were found in the density of all electrons, rebuilt from the projector-augmented waves, with the weights of Yu and Trinkle in critic2. The smooth valence density was then added up in them, since a grid can't resolve the cusps at the nuclei.

The cell has 40 atoms, and these vectors in Å, which fix the axes x, y and z and all fractional coordinates: a₁ = (3.5507, -0.0001, -0.0002); a₂ = (-1.7657, 11.5114, -0.0014); a₃ = (-1.3268, -2.0233, 21.4810). The density is that of r²SCAN+rVV10 in VASP at 600 eV, on a 10×3×2 mesh of k-points, and is tabulated on a grid of 54×180×320 points.

```
       N       E                     dE             d eps       ncg     rms          rms(c)
DAV:   1    -0.719783269756E+03   -0.71978E+03   -0.19639E+01 23352   0.274E+01    0.604E+01
DAV:   2    -0.721709643593E+03   -0.19264E+01   -0.38345E+01 24928   0.298E+01    0.506E+01
DAV:   3    -0.722840727180E+03   -0.11311E+01   -0.94248E+01 24664   0.434E+01    0.311E+01
DAV:   4    -0.717452930693E+03    0.53878E+01   -0.39929E+01 25000   0.277E+01    0.643E+00
DAV:   5    -0.715907012901E+03    0.15459E+01   -0.82271E+00 24792   0.126E+01    0.389E+00
DAV:   6    -0.715735442254E+03    0.17157E+00   -0.12233E+00 24704   0.665E+00    0.467E+00
DAV:   7    -0.715706073933E+03    0.29368E-01   -0.23902E-01 25296   0.253E+00    0.408E+00
DAV:   8    -0.715572428487E+03    0.13365E+00   -0.91809E-02 25200   0.234E+00    0.315E+00
DAV:   9    -0.715506223682E+03    0.66205E-01   -0.17118E-01 25032   0.302E+00    0.997E-01
DAV:  10    -0.715518770238E+03   -0.12547E-01   -0.99772E-02 25536   0.112E+00    0.978E-01
DAV:  11    -0.715519485756E+03   -0.71552E-03   -0.82290E-03 26360   0.453E-01    0.960E-01
DAV:  12    -0.715519675881E+03   -0.19013E-03   -0.17911E-03 23856   0.155E-01    0.904E-01
DAV:  13    -0.715534550266E+03   -0.14874E-01   -0.91073E-03 24504   0.696E-01    0.175E+00
DAV:  14    -0.715538687925E+03   -0.41377E-02   -0.13925E-02 24744   0.623E-01    0.128E+00
DAV:  15    -0.715550690386E+03   -0.12002E-01   -0.15251E-02 25136   0.782E-01    0.234E+00
DAV:  16    -0.715576675032E+03   -0.25985E-01   -0.25535E-02 25088   0.748E-01    0.400E+00
DAV:  17    -0.715586404094E+03   -0.97291E-02   -0.95048E-03 25000   0.427E-01    0.523E+00
DAV:  18    -0.715625288514E+03   -0.38884E-01   -0.14424E-02 25144   0.729E-01    0.628E+00
DAV:  19    -0.715599301206E+03    0.25987E-01   -0.74814E-03 23888   0.654E-01    0.528E+00
DAV:  20    -0.715651791738E+03   -0.52491E-01   -0.20507E-02 23512   0.982E-01    0.705E+00
DAV:  21    -0.715617006949E+03    0.34785E-01   -0.80895E-03 23672   0.770E-01    0.565E+00
DAV:  22    -0.715590335923E+03    0.26671E-01   -0.10790E-02 24608   0.522E-01    0.497E+00
DAV:  23    -0.715549261056E+03    0.41075E-01   -0.33526E-02 24440   0.106E+00    0.346E+00
DAV:  24    -0.715521918139E+03    0.27343E-01   -0.80446E-02 24824   0.150E+00    0.128E+00
DAV:  25    -0.715522936680E+03   -0.10185E-02   -0.23731E-02 25192   0.711E-01    0.147E+00
DAV:  26    -0.715523159324E+03   -0.22264E-03   -0.26032E-03 25376   0.270E-01    0.151E+00
DAV:  27    -0.715523222891E+03   -0.63567E-04   -0.52482E-04 22824   0.985E-02    0.153E+00
DAV:  28    -0.715523266344E+03   -0.43452E-04   -0.13608E-04 18080   0.751E-02    0.145E+00
DAV:  29    -0.715525468748E+03   -0.22024E-02   -0.30379E-03 24120   0.355E-01    0.135E+00
DAV:  30    -0.715525174175E+03    0.29457E-03   -0.37247E-03 25368   0.329E-01    0.150E+00
DAV:  31    -0.715524347149E+03    0.82703E-03   -0.25348E-03 23896   0.280E-01    0.177E+00
DAV:  32    -0.715522354747E+03    0.19924E-02   -0.12576E-03 25664   0.199E-01    0.182E+00
DAV:  33    -0.715520918439E+03    0.14363E-02   -0.29065E-03 24552   0.284E-01    0.205E+00
DAV:  34    -0.715520185274E+03    0.73317E-03   -0.14958E-03 24416   0.164E-01    0.211E+00
DAV:  35    -0.715518135147E+03    0.20501E-02   -0.17553E-03 23336   0.224E-01    0.202E+00
DAV:  36    -0.715514365701E+03    0.37694E-02   -0.67196E-03 23240   0.444E-01    0.147E+00
DAV:  37    -0.715514098926E+03    0.26678E-03   -0.27241E-03 23480   0.252E-01    0.142E+00
DAV:  38    -0.715513921013E+03    0.17791E-03   -0.66179E-04 23680   0.120E-01    0.130E+00
DAV:  39    -0.715513124549E+03    0.79646E-03   -0.13451E-03 23784   0.237E-01    0.832E-01
DAV:  40    -0.715512737676E+03    0.38687E-03   -0.15946E-03 24344   0.221E-01    0.376E-01
DAV:  41    -0.715512745935E+03   -0.82588E-05   -0.27893E-04 21544   0.965E-02    0.240E-01
DAV:  42    -0.715512704481E+03    0.41453E-04   -0.12673E-04 19664   0.630E-02    0.112E-01
DAV:  43    -0.715512701421E+03    0.30601E-05   -0.21551E-05 12280   0.473E-02
   1 F= -.71551270E+03 E0= -.71550470E+03  d E =-.160004E-01
```

This is critic2's table, with the atoms in order of atomic number. Volumes are in bohr³, each of 0.14818 Å³. The last column has the valence electrons in each basin, and the columns cp, ncp and mult, which label the sites, aren't used. Nor are Pop and Lap, the sums of the whole density and its Laplacian, which the cusps spoil.

```
* Integrated atomic properties
# Integrable properties 1 to 4
# Id   cp   ncp   Name  Z   mult     Volume            Pop             Lap          electrons
  1    1    1      N    7   --   1.46057486E+02  7.01534316E+00 -8.40429040E-03  4.98616747E+00
  2    2    2      N    7   --   1.20364169E+02  7.04438613E+00 -2.05421212E-01  5.04306344E+00
  3    3    3      N    7   --   1.32729379E+02  6.95627942E+00 -1.92624916E-01  4.94656686E+00
  4    4    4      N    7   --   7.32233806E+01  8.62813295E+00 -1.19193372E+00  6.57009669E+00
  5    5    5      N    7   --   1.35418570E+02  6.98576795E+00 -1.44036742E-01  4.99690131E+00
  6    6    6      N    7   --   1.40716475E+02  7.01717796E+00  3.84517653E-03  5.03279889E+00
  7    7    7      N    7   --   9.10019911E+01  8.42266306E+00  3.23924625E-01  6.41696065E+00
  8    8    8      N    7   --   1.32754586E+02  6.95805510E+00 -1.08581738E-01  4.97265129E+00
  9    9    9      N    7   --   7.03984586E+01  8.51391822E+00  1.83786826E+00  6.51465239E+00
  10   10   10     N    7   --   1.31133885E+02  7.04720023E+00  2.91352723E-01  5.03777509E+00
  11   11   11     N    7   --   1.36784884E+02  6.96990200E+00 -3.59919006E-02  4.98150497E+00
  12   12   12     N    7   --   1.29967022E+02  7.08029360E+00  2.09186009E-02  5.03093002E+00
  13   13   13     N    7   --   1.39589034E+02  6.98172216E+00  2.10322367E-02  4.97904193E+00
  14   14   14     N    7   --   1.26668685E+02  7.02900653E+00  9.98629222E-03  5.03346155E+00
  15   15   15     N    7   --   1.34731032E+02  7.07055927E+00 -1.34462369E-01  5.02829227E+00
  16   16   16     N    7   --   1.29458171E+02  7.04091102E+00  8.63024798E-02  5.06419328E+00
  17   17   17     N    7   --   1.34792931E+02  6.97397076E+00  1.13300973E-01  4.98184165E+00
  18   18   18     N    7   --   7.56194858E+01  8.55419047E+00 -3.29574716E+00  6.56077260E+00
  19   19   19     As   33  --   1.59425593E+02  3.14497933E+01  6.23602615E-02  1.49650556E+01
  20   20   20     As   33  --   1.80836316E+02  3.41751064E+01  4.59330458E-01  1.50780013E+01
  21   21   21     As   33  --   1.86709045E+02  3.25986674E+01  1.35914817E-01  1.47778768E+01
  22   22   22     As   33  --   1.38489807E+02  3.27968720E+01 -1.24575300E-01  1.51753804E+01
  23   23   23     As   33  --   1.94279728E+02  3.22535589E+01  1.18427835E-01  1.51241005E+01
  24   24   24     Se   34  --   2.30647423E+02  3.89013332E+01 -7.90422763E-01  6.81559624E+00
  25   25   25     Se   34  --   2.48387001E+02  3.40708118E+01 -4.15143644E-01  6.60007204E+00
  26   26   26     Se   34  --   1.95531678E+02  3.39979521E+01 -2.63844500E-01  6.84332069E+00
  27   27   27     Se   34  --   1.90830287E+02  3.32200005E+01  3.74756536E-02  6.75944086E+00
  28   28   28     Se   34  --   1.85018451E+02  3.48284937E+01  4.55248401E-02  6.83441084E+00
  29   29   29     Se   34  --   1.85878646E+02  3.37907140E+01  2.75341282E-02  6.58384641E+00
  30   30   30     Se   34  --   1.76039196E+02  3.96680414E+01 -1.20914056E+00  6.71664242E+00
  31   31   31     Se   34  --   1.97818333E+02  3.29983817E+01  1.78881161E-01  6.51032714E+00
  32   32   32     Sb   51  --   1.97873912E+02  4.84613645E+01 -2.39525793E-01  1.42333475E+01
  33   33   33     Sb   51  --   2.40513573E+02  4.90881775E+01  1.49514936E+00  1.49741107E+01
  34   34   34     Sb   51  --   1.83195796E+02  4.97039520E+01 -7.39406588E-02  1.44796649E+01
  35   35   35     Sb   51  --   2.36932623E+02  4.95221863E+01  1.18048857E-01  1.47701991E+01
  36   36   36     Ta   73  --   9.17586197E+01  7.05468074E+01  2.09600998E+00  1.13509795E+01
  37   37   37     Ta   73  --   7.98649844E+01  6.95251189E+01  4.67763420E-02  1.07443442E+01
  38   38   38     Ta   73  --   7.75288298E+01  7.09816572E+01  2.39978258E-01  1.06248345E+01
  39   39   39     Ta   73  --   7.42131305E+01  8.71897382E+01  5.57183608E-01  1.06455175E+01
  40   40   40     Ta   73  --   9.17931254E+01  6.91471798E+01  1.06670349E-01  1.12152613E+01
------------------------------------------------------------------------------------------------
  Sum                            5.92497572E+03  1.14120539E+03  1.87782984E-11  3.38000003E+02
```

critic2 took 13.0 s, reading the grids included, with 16 threads (AMD EPYC).

The basins hold 338.000 of the cell's 338 valence electrons, and fill 877.99 of its 877.99 Å³. An atom's charge is the valence count that the calculation gives it, less the electrons N in its basin. Its radius is that of a sphere of the basin's volume.

| Site | Atoms | Fractional position | Valence | N | Charge (e) | Volume (Å³) | Radius (Å) |
| --- | --- | --- | --- | --- | --- | --- | --- |
| Ta1 | 1 | 0.149 0.939 0.814 | 13 | 11.351 | +1.649 | 13.60 | 1.48 |
| Ta2 | 1 | 0.489 0.612 0.825 | 13 | 10.744 | +2.256 | 11.83 | 1.41 |
| Ta3 | 1 | 0.868 0.431 0.741 | 13 | 10.625 | +2.375 | 11.49 | 1.40 |
| Ta4 | 1 | 0.337 0.294 0.841 | 13 | 10.646 | +2.354 | 11.00 | 1.38 |
| Ta5 | 1 | 0.717 0.122 0.751 | 13 | 11.215 | +1.785 | 13.60 | 1.48 |
| Sb1 | 1 | 0.340 0.057 0.168 | 15 | 14.233 | +0.767 | 29.32 | 1.91 |
| Sb2 | 1 | 0.220 0.203 0.648 | 15 | 14.974 | +0.026 | 35.64 | 2.04 |
| Sb3 | 1 | 0.587 0.656 0.034 | 15 | 14.480 | +0.520 | 27.15 | 1.86 |
| Sb4 | 1 | 0.013 0.476 0.077 | 15 | 14.770 | +0.230 | 35.11 | 2.03 |
| As1 | 1 | 0.730 0.953 0.010 | 15 | 14.965 | +0.035 | 23.62 | 1.78 |
| As2 | 1 | 0.313 0.093 0.046 | 15 | 15.078 | -0.078 | 26.80 | 1.86 |
| As3 | 1 | 0.669 0.680 0.222 | 15 | 14.778 | +0.222 | 27.67 | 1.88 |
| As4 | 1 | 0.721 0.015 0.904 | 15 | 15.175 | -0.175 | 20.52 | 1.70 |
| As5 | 1 | 0.089 0.536 0.200 | 15 | 15.124 | -0.124 | 28.79 | 1.90 |
| Se1 | 1 | 0.337 0.439 0.646 | 6 | 6.816 | -0.816 | 34.18 | 2.01 |
| Se2 | 1 | 0.928 0.218 0.189 | 6 | 6.600 | -0.600 | 36.81 | 2.06 |
| Se3 | 1 | 0.461 0.484 0.920 | 6 | 6.843 | -0.843 | 28.97 | 1.91 |
| Se4 | 1 | 0.121 0.974 0.692 | 6 | 6.759 | -0.759 | 28.28 | 1.89 |
| Se5 | 1 | 0.091 0.763 0.894 | 6 | 6.834 | -0.834 | 27.42 | 1.87 |
| Se6 | 1 | 0.835 0.225 0.928 | 6 | 6.584 | -0.584 | 27.54 | 1.87 |
| Se7 | 1 | 0.557 0.793 0.762 | 6 | 6.717 | -0.717 | 26.09 | 1.84 |
| Se8 | 1 | 0.695 0.795 0.136 | 6 | 6.510 | -0.510 | 29.31 | 1.91 |
| N1 | 1 | 0.540 0.004 0.353 | 5 | 4.986 | +0.014 | 21.64 | 1.73 |
| N2 | 1 | 0.986 0.693 0.617 | 5 | 5.043 | -0.043 | 17.84 | 1.62 |
| N3 | 1 | 0.586 0.510 0.475 | 5 | 4.947 | +0.053 | 19.67 | 1.67 |
| N4 | 1 | 0.817 0.290 0.794 | 5 | 6.570 | -1.570 | 10.85 | 1.37 |
| N5 | 1 | 0.541 0.316 0.330 | 5 | 4.997 | +0.003 | 20.07 | 1.69 |
| N6 | 1 | 0.372 0.941 0.318 | 5 | 5.033 | -0.033 | 20.85 | 1.71 |
| N7 | 1 | 0.962 0.591 0.780 | 5 | 6.417 | -1.417 | 13.49 | 1.48 |
| N8 | 1 | 0.216 0.161 0.470 | 5 | 4.973 | +0.027 | 19.67 | 1.67 |
| N9 | 1 | 0.387 0.436 0.786 | 5 | 6.515 | -1.515 | 10.43 | 1.36 |
| N10 | 1 | 0.091 0.223 0.443 | 5 | 5.038 | -0.038 | 19.43 | 1.67 |
| N11 | 1 | 0.681 0.923 0.495 | 5 | 4.981 | +0.019 | 20.27 | 1.69 |
| N12 | 1 | 0.186 0.666 0.368 | 5 | 5.031 | -0.031 | 19.26 | 1.66 |
| N13 | 1 | 0.105 0.717 0.409 | 5 | 4.979 | +0.021 | 20.68 | 1.70 |
| N14 | 1 | 0.612 0.951 0.542 | 5 | 5.034 | -0.034 | 18.77 | 1.65 |
| N15 | 1 | 0.597 0.411 0.331 | 5 | 5.028 | -0.028 | 19.97 | 1.68 |
| N16 | 1 | 0.712 0.443 0.499 | 5 | 5.064 | -0.064 | 19.18 | 1.66 |
| N17 | 1 | 0.100 0.710 0.571 | 5 | 4.982 | +0.018 | 19.97 | 1.68 |
| N18 | 1 | 0.238 0.120 0.808 | 5 | 6.561 | -1.561 | 11.21 | 1.39 |

For an error bar the charges were found again in r²SCAN with lighter settings: 500 eV, a 7×2×1 mesh, a grid of 48×144×256 points and no rVV10.

```
* Integrated atomic properties
# Integrable properties 1 to 4
# Id   cp   ncp   Name  Z   mult     Volume            Pop             Lap          electrons
  1    1    1      N    7   --   1.46047428E+02  6.94425648E+00  6.53544883E-02  4.99287977E+00
  2    2    2      N    7   --   1.20230572E+02  7.05504193E+00  4.98631722E-02  5.03343604E+00
  3    3    3      N    7   --   1.33364354E+02  6.94752327E+00 -1.10611803E-01  4.99406318E+00
  4    4    4      N    7   --   7.31657083E+01  8.58346028E+00  2.65566215E-01  6.56720412E+00
  5    5    5      N    7   --   1.35883944E+02  6.97048746E+00  2.21360103E-01  5.02044001E+00
  6    6    6      N    7   --   1.40580273E+02  6.98470199E+00  1.21923282E-01  5.02483821E+00
  7    7    7      N    7   --   9.10042932E+01  8.46392500E+00 -3.98426110E-02  6.41506540E+00
  8    8    8      N    7   --   1.32857511E+02  6.95960936E+00  7.37636845E-02  4.98578699E+00
  9    9    9      N    7   --   7.02356735E+01  8.54746032E+00  6.09700538E-01  6.51192528E+00
  10   10   10     N    7   --   1.31097181E+02  6.99806111E+00 -6.51728100E-03  5.02438817E+00
  11   11   11     N    7   --   1.36483690E+02  6.98359018E+00 -2.22205536E-02  4.97294483E+00
  12   12   12     N    7   --   1.29445824E+02  7.03935786E+00  4.81203138E-01  5.01292051E+00
  13   13   13     N    7   --   1.39955198E+02  6.96766391E+00  9.00827822E-02  4.99657920E+00
  14   14   14     N    7   --   1.26850761E+02  7.05896387E+00 -1.00169589E-01  5.04141421E+00
  15   15   15     N    7   --   1.34101121E+02  6.97954303E+00 -1.98532086E-02  5.00428713E+00
  16   16   16     N    7   --   1.28956421E+02  7.01904185E+00 -6.73976483E-02  5.01637373E+00
  17   17   17     N    7   --   1.34749810E+02  6.99182261E+00  8.82774804E-02  4.99024913E+00
  18   18   18     N    7   --   7.52895905E+01  8.54283416E+00 -5.49416410E-01  6.55264856E+00
  19   19   19     As   33  --   1.59036023E+02  3.17307669E+01 -1.57227758E-01  1.49566719E+01
  20   20   20     As   33  --   1.81000243E+02  3.25033564E+01  2.87079414E-01  1.50781660E+01
  21   21   21     As   33  --   1.87295419E+02  4.28706054E+01 -8.75997098E-01  1.47862155E+01
  22   22   22     As   33  --   1.38501725E+02  3.16156179E+01  6.98447894E-02  1.51783495E+01
  23   23   23     As   33  --   1.94490680E+02  3.39920100E+01 -1.01931838E+00  1.51250566E+01
  24   24   24     Se   34  --   2.30134903E+02  3.32561583E+01  7.81177419E-01  6.80569541E+00
  25   25   25     Se   34  --   2.48308933E+02  3.29840329E+01 -9.85737604E-02  6.59735001E+00
  26   26   26     Se   34  --   1.94986179E+02  3.32527770E+01  5.79205507E-02  6.83214298E+00
  27   27   27     Se   34  --   1.90262426E+02  3.54879353E+01 -1.78251772E-01  6.75213412E+00
  28   28   28     Se   34  --   1.84553175E+02  3.38476751E+01  2.13731517E-01  6.82248839E+00
  29   29   29     Se   34  --   1.85392715E+02  3.29387386E+01  9.23125185E-02  6.57292491E+00
  30   30   30     Se   34  --   1.76043980E+02  3.41193779E+01  3.67262958E-01  6.71641034E+00
  31   31   31     Se   34  --   1.97938769E+02  3.29352205E+01  7.75187260E-01  6.51102071E+00
  32   32   32     Sb   51  --   1.97531362E+02  4.98837300E+01 -6.55883241E-01  1.42284877E+01
  33   33   33     Sb   51  --   2.40084193E+02  4.95917345E+01 -9.84146890E-02  1.49560751E+01
  34   34   34     Sb   51  --   1.84050279E+02  4.79339137E+01 -5.79311489E-01  1.45076220E+01
  35   35   35     Sb   51  --   2.37799396E+02  4.86906600E+01  1.07387941E+00  1.47948359E+01
  36   36   36     Ta   73  --   9.18135482E+01  6.95440646E+01  9.02528564E-02  1.13519431E+01
  37   37   37     Ta   73  --   8.02315892E+01  7.05253381E+01 -1.06471176E+00  1.07509071E+01
  38   38   38     Ta   73  --   7.80474138E+01  6.56655868E+01  1.64780527E-01  1.06346146E+01
  39   39   39     Ta   73  --   7.45282664E+01  6.92386542E+01 -2.27243281E-01  1.06556599E+01
  40   40   40     Ta   73  --   9.26451554E+01  6.43415068E+01 -1.69561764E-01  1.12277853E+01
------------------------------------------------------------------------------------------------
  Sum                            5.92497572E+03  1.10898681E+03 -3.27990413E-12  3.38000002E+02
```

critic2 took 6.6 s, reading the grids included, with 16 threads (Intel(R) Xeon(R) Processor @ 2.80GHz).

The error bar is the size of the change in each element's mean. It covers the settings, but neither the functional nor the choice of how to divide space.

| Element | First run (e) | Lighter settings (e) | ± |
| --- | --- | --- | --- |
| Ta | +2.084 | +2.076 | 0.008 |
| Sb | +0.386 | +0.378 | 0.007 |
| As | -0.024 | -0.025 | 0.001 |
| Se | -0.708 | -0.701 | 0.007 |
| N | -0.343 | -0.342 | 0.001 |

Hirshfeld's rule divides space otherwise. It shares the density at each point among the atoms in proportion to their free, neutral densities, and usually gives smaller charges. Here it was applied to the smooth valence density of the first run.

```
* Integrated atomic properties
# Integrable properties 1 to 4
# Id   cp   ncp   Name  Z   mult     Volume            Pop             Lap          electrons
  1    1    1      N    7   --   1.44365119E+02  7.01990521E+00 -2.24662900E-02  4.99074169E+00
  2    2    2      N    7   --   1.17881161E+02  6.99827344E+00 -1.04492302E-01  4.99666346E+00
  3    3    3      N    7   --   1.31914633E+02  7.01199071E+00 -2.09517416E-02  5.00239385E+00
  4    4    4      N    7   --   4.54836754E+01  7.40692497E+00 -1.78550722E+00  5.32825261E+00
  5    5    5      N    7   --   1.35410094E+02  6.99451770E+00 -2.37117710E-02  5.00560421E+00
  6    6    6      N    7   --   1.36052135E+02  6.98875215E+00 -1.01552489E-01  5.00438303E+00
  7    7    7      N    7   --   5.63217752E+01  7.34767611E+00 -1.59960509E+00  5.32152090E+00
  8    8    8      N    7   --   1.31214266E+02  6.98675778E+00 -3.43581368E-02  5.00143258E+00
  9    9    9      N    7   --   4.52159855E+01  7.34543317E+00 -1.76414576E+00  5.32572760E+00
  10   10   10     N    7   --   1.30944332E+02  7.01111061E+00 -1.04458562E-02  5.00160998E+00
  11   11   11     N    7   --   1.36591455E+02  6.98986035E+00  3.84692304E-03  5.00151050E+00
  12   12   12     N    7   --   1.28293823E+02  7.05166122E+00 -8.27740453E-02  5.00237094E+00
  13   13   13     N    7   --   1.39777232E+02  6.99851841E+00  1.55023117E-02  4.99587332E+00
  14   14   14     N    7   --   1.24654028E+02  6.99664663E+00 -8.05113507E-02  5.00099053E+00
  15   15   15     N    7   --   1.30686501E+02  7.04877747E+00 -7.68240082E-02  5.00653753E+00
  16   16   16     N    7   --   1.27579135E+02  6.97776278E+00 -3.21896887E-02  5.00084790E+00
  17   17   17     N    7   --   1.32176761E+02  6.99860312E+00 -3.34778348E-02  5.00650281E+00
  18   18   18     N    7   --   4.81883612E+01  7.32553966E+00 -1.84944979E+00  5.31623726E+00
  19   19   19     As   33  --   1.61025843E+02  3.14738668E+01  4.52037911E-02  1.49845580E+01
  20   20   20     As   33  --   1.79893225E+02  3.41210548E+01 -1.43188979E-02  1.50114862E+01
  21   21   21     As   33  --   2.00988858E+02  3.27605684E+01  2.74993628E-01  1.49159516E+01
  22   22   22     As   33  --   1.32206666E+02  3.25757578E+01 -2.83521475E-02  1.49042934E+01
  23   23   23     As   33  --   1.92667247E+02  3.21660167E+01 -6.24810718E-03  1.50242149E+01
  24   24   24     Se   34  --   1.96558056E+02  3.82219797E+01 -6.78534620E-01  6.15611376E+00
  25   25   25     Se   34  --   2.15271669E+02  3.36140066E+01 -5.34531144E-01  6.16117508E+00
  26   26   26     Se   34  --   1.61300930E+02  3.33246248E+01 -8.09129917E-01  6.18968453E+00
  27   27   27     Se   34  --   1.68984254E+02  3.25372398E+01 -6.51144378E-01  6.10089050E+00
  28   28   28     Se   34  --   1.53966634E+02  3.41412976E+01 -8.45198384E-01  6.16797228E+00
  29   29   29     Se   34  --   1.63325986E+02  3.32639140E+01 -6.28700849E-01  6.09216239E+00
  30   30   30     Se   34  --   1.53482068E+02  3.90196387E+01 -6.22851808E-01  6.09356271E+00
  31   31   31     Se   34  --   1.74963888E+02  3.26039717E+01 -5.72529941E-01  6.15051476E+00
  32   32   32     Sb   51  --   2.38596757E+02  4.90467196E+01  7.74089473E-01  1.48117225E+01
  33   33   33     Sb   51  --   2.43683831E+02  4.90468415E+01  2.78266720E-01  1.49219474E+01
  34   34   34     Sb   51  --   2.05436216E+02  5.00670998E+01  5.27413371E-01  1.48329158E+01
  35   35   35     Sb   51  --   2.48085346E+02  4.96579469E+01  2.45683410E-01  1.49158547E+01
  36   36   36     Ta   73  --   1.38397129E+02  7.20336658E+01  1.57460668E+00  1.28388862E+01
  37   37   37     Ta   73  --   1.44090623E+02  7.13684888E+01  2.41057601E+00  1.25769764E+01
  38   38   38     Ta   73  --   1.43277289E+02  7.28890165E+01  2.50141404E+00  1.25424130E+01
  39   39   39     Ta   73  --   1.31139046E+02  8.91091785E+01  2.52247166E+00  1.25656818E+01
  40   40   40     Ta   73  --   1.34883694E+02  7.06637821E+01  1.83993556E+00  1.27318242E+01
------------------------------------------------------------------------------------------------
  Sum                            5.92497572E+03  1.14120539E+03  1.41414458E-09  3.38000003E+02
```

critic2 took 15.1 s, reading the grids included, with 16 threads (AMD EPYC).

| Element | Valence | Mean N | Hirshfeld charge (e) | Bader charge (e) |
| --- | --- | --- | --- | --- |
| Ta | 13 | 12.651 | +0.349 | +2.084 |
| Sb | 15 | 14.871 | +0.129 | +0.386 |
| As | 15 | 14.968 | +0.032 | -0.024 |
| Se | 6 | 6.139 | -0.139 | -0.708 |
| N | 5 | 5.073 | -0.073 | -0.343 |

The nominal charges are oxidation states that were assumed with the composition, and not calculated, so they need not be this structure's. Against them the mean Bader charges are Ta +2.08 for +5 (42%), Sb +0.39 for +5 (8%), As -0.02 for +5 (the opposite sign), Se -0.71 for -2 (35%) and N -0.34 for -3 (11%).

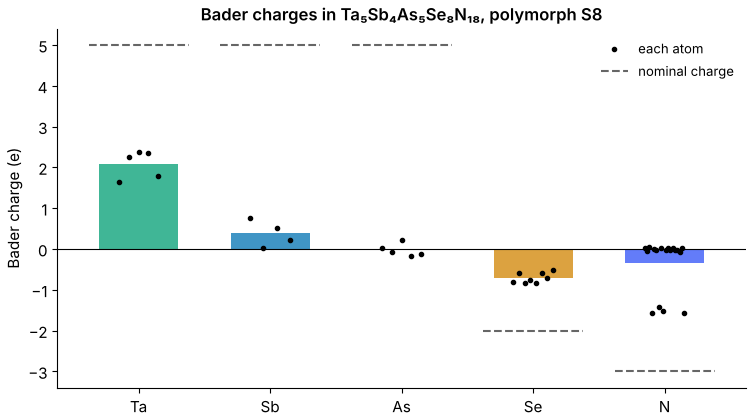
The Bader charge of each atom (dots) and each element's mean (bars), with the assumed nominal charges (dashed).

Neighbours are pairs with no third atom in the sphere that they span, and within 1.2 times either atom's nearest distance, with each distance scaled by the two covalent radii. A contact with under a fifth of the density of the densest one between the same elements is left out, as is one whose line dips twice. Along each pair's straight line the density of all electrons was interpolated, and its least value found. That lies close to the bond critical point of an unbent bond. It is low where closed shells touch, and higher where electrons are shared. Its place divides the distance into two radii.

| Pair | Distance (Å) | In the cell | Least density (e/Å³) | First radius (Å) | Second radius (Å) |
| --- | --- | --- | --- | --- | --- |
| N10–N8 | 1.097 | 1 | 4.814 | 0.55 | 0.55 |
| N12–N13 | 1.097 | 1 | 4.814 | 0.55 | 0.55 |
| N1–N6 | 1.098 | 1 | 4.809 | 0.55 | 0.55 |
| N11–N14 | 1.098 | 1 | 4.811 | 0.55 | 0.55 |
| N15–N5 | 1.098 | 1 | 4.804 | 0.55 | 0.55 |
| N16–N3 | 1.098 | 1 | 4.813 | 0.55 | 0.55 |
| N17–N2 | 1.098 | 1 | 4.806 | 0.55 | 0.55 |
| Ta3–N7 | 1.954 | 1 | 1.100 | 1.04 | 0.92 |
| Ta2–N7 | 2.020 | 1 | 0.921 | 1.07 | 0.95 |
| Ta3–N9 | 2.020 | 2 | 0.940 | 1.07 | 0.95 |
| Ta2–N7 | 2.021 | 1 | 0.919 | 1.07 | 0.95 |
| Ta4–N4 | 2.039 | 2 | 0.891 | 1.08 | 0.96 |
| Ta4–N18 | 2.063 | 1 | 0.834 | 1.09 | 0.97 |
| Ta5–N4 | 2.066 | 1 | 0.817 | 1.09 | 0.97 |
| Ta3–N4 | 2.075 | 1 | 0.835 | 1.08 | 1.00 |
| Ta1–N18 | 2.101 | 1 | 0.748 | 1.09 | 1.01 |
| Ta4–N9 | 2.110 | 1 | 0.760 | 1.10 | 1.01 |
| Ta2–N9 | 2.115 | 1 | 0.746 | 1.12 | 0.99 |
| Ta5–N18 | 2.156 | 2 | 0.682 | 1.12 | 1.03 |
| As3–Se8 | 2.381 | 1 | 0.621 | 1.14 | 1.24 |
| As4–Se6 | 2.425 | 1 | 0.592 | 1.16 | 1.26 |
| As3–As5 | 2.445 | 1 | 0.570 | 1.22 | 1.22 |
| As3–As5 | 2.446 | 1 | 0.569 | 1.22 | 1.22 |
| As1–As4 | 2.467 | 1 | 0.552 | 1.21 | 1.26 |
| As1–As2 | 2.471 | 2 | 0.548 | 1.24 | 1.24 |
| Sb4–As5 | 2.664 | 1 | 0.455 | 1.33 | 1.33 |
| Sb1–As2 | 2.693 | 1 | 0.445 | 1.32 | 1.37 |
| Ta2–Se7 | 2.591 | 1 | 0.522 | 1.24 | 1.35 |
| Ta1–Se7 | 2.617 | 1 | 0.471 | 1.26 | 1.36 |
| Ta1–Se7 | 2.619 | 1 | 0.470 | 1.26 | 1.36 |
| Ta2–Se3 | 2.642 | 1 | 0.460 | 1.27 | 1.37 |
| Ta4–Se3 | 2.647 | 1 | 0.439 | 1.24 | 1.40 |
| Ta1–Se4 | 2.696 | 1 | 0.385 | 1.27 | 1.43 |
| Ta5–Se4 | 2.699 | 1 | 0.406 | 1.27 | 1.43 |
| Ta5–Se4 | 2.701 | 1 | 0.405 | 1.27 | 1.43 |
| Ta3–Se1 | 2.707 | 1 | 0.406 | 1.27 | 1.43 |
| Ta3–Se1 | 2.708 | 1 | 0.404 | 1.27 | 1.44 |
| Ta4–Se6 | 2.758 | 1 | 0.367 | 1.30 | 1.46 |
| Ta4–Se6 | 2.759 | 1 | 0.366 | 1.30 | 1.46 |
| Ta1–Se5 | 2.779 | 1 | 0.352 | 1.31 | 1.47 |
| Ta2–Se5 | 2.813 | 1 | 0.327 | 1.32 | 1.49 |
| Ta2–Se5 | 2.816 | 1 | 0.325 | 1.32 | 1.49 |
| Sb1–Se2 | 2.572 | 1 | 0.511 | 1.23 | 1.34 |
| Sb1–Se2 | 2.573 | 1 | 0.510 | 1.24 | 1.34 |
| Sb3–Se8 | 2.594 | 1 | 0.482 | 1.25 | 1.35 |
| Sb2–Se1 | 2.719 | 1 | 0.378 | 1.31 | 1.41 |
| Sb2–Se4 | 2.891 | 1 | 0.269 | 1.39 | 1.50 |
| Sb3–Se3 | 3.009 | 1 | 0.222 | 1.47 | 1.53 |
| Ta1–As4 | 2.714 | 1 | 0.374 | 1.30 | 1.41 |
| Ta1–As4 | 2.715 | 1 | 0.374 | 1.30 | 1.41 |
| Sb3–Sb4 | 2.948 | 2 | 0.324 | 1.47 | 1.47 |
| Ta5–Sb2 | 3.055 | 2 | 0.259 | 1.44 | 1.62 |
| Ta3–Sb2 | 3.606 | 1 | 0.109 | 1.66 | 1.95 |
| Ta3–Sb2 | 3.608 | 1 | 0.109 | 1.66 | 1.95 |
| Ta1–Ta1 | 3.551 | 1 | 0.168 | 1.78 | 1.78 |

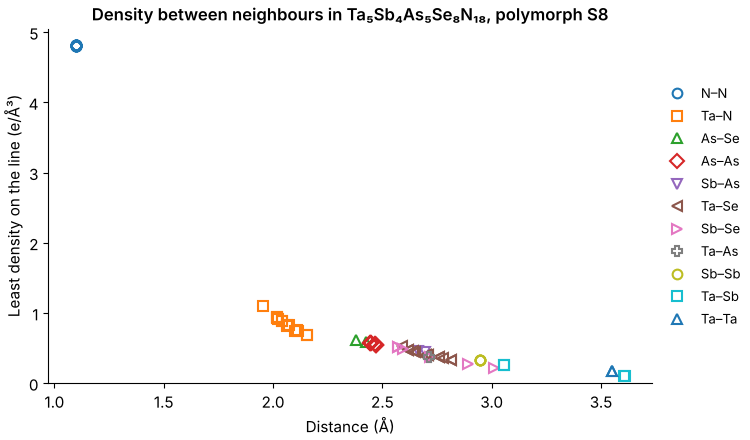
The least electron density on the straight line between each pair of neighbours, against their distance.

This is the density in e/Å³ along the densest contact of each pair of elements, against the share of the way from the first atom to the second.

| Share | N–N, 1.10 Å | Ta–N, 1.95 Å | As–Se, 2.38 Å | As–As, 2.44 Å | Sb–As, 2.66 Å | Ta–Se, 2.59 Å | Sb–Se, 2.57 Å | Ta–As, 2.71 Å | Sb–Sb, 2.95 Å | Ta–Sb, 3.05 Å | Ta–Ta, 3.55 Å |
| --- | --- | --- | --- | --- | --- | --- | --- | --- | --- | --- | --- |
| 0.15 | 23.8 | 101 | 27.9 | 25.2 | 23.9 | 30.2 | 25.5 | 24.7 | 18.6 | 15.4 | 9 |
| 0.20 | 9.47 | 29.5 | 7.82 | 6.86 | 9.79 | 9.97 | 11.3 | 8.47 | 6.28 | 5.6 | 3.02 |
| 0.25 | 6.05 | 12.1 | 2.55 | 2.28 | 3.47 | 4.51 | 4.13 | 3.72 | 2.08 | 2.23 | 1.04 |
| 0.30 | 5.25 | 6.36 | 1.21 | 1.14 | 1.41 | 2.12 | 1.66 | 1.66 | 0.899 | 0.931 | 0.425 |
| 0.35 | 5.03 | 3.58 | 0.819 | 0.803 | 0.771 | 1.08 | 0.86 | 0.812 | 0.535 | 0.463 | 0.244 |
| 0.40 | 4.92 | 2.12 | 0.678 | 0.666 | 0.547 | 0.672 | 0.597 | 0.489 | 0.399 | 0.305 | 0.189 |
| 0.45 | 4.84 | 1.42 | 0.629 | 0.595 | 0.474 | 0.538 | 0.52 | 0.385 | 0.34 | 0.262 | 0.172 |
| 0.50 | 4.81 | 1.14 | 0.626 | 0.57 | 0.455 | 0.53 | 0.516 | 0.379 | 0.324 | 0.266 | 0.168 |
| 0.55 | 4.84 | 1.11 | 0.678 | 0.594 | 0.478 | 0.594 | 0.564 | 0.427 | 0.342 | 0.298 | 0.172 |
| 0.60 | 4.92 | 1.26 | 0.787 | 0.663 | 0.548 | 0.718 | 0.664 | 0.522 | 0.401 | 0.365 | 0.189 |
| 0.65 | 5.03 | 1.56 | 0.967 | 0.8 | 0.663 | 0.906 | 0.827 | 0.663 | 0.534 | 0.49 | 0.244 |
| 0.70 | 5.25 | 2.02 | 1.32 | 1.14 | 0.898 | 1.19 | 1.1 | 0.906 | 0.9 | 0.794 | 0.425 |
| 0.75 | 6.05 | 2.63 | 2.43 | 2.27 | 1.58 | 1.87 | 1.8 | 1.53 | 2.08 | 1.75 | 1.04 |
| 0.80 | 9.46 | 3.36 | 7.1 | 6.86 | 4.44 | 4.69 | 4.8 | 4.07 | 6.27 | 5.3 | 3.02 |
| 0.85 | 23.8 | 4.49 | 27.1 | 25.2 | 17.8 | 19 | 19.6 | 16.4 | 18.6 | 16.8 | 9 |

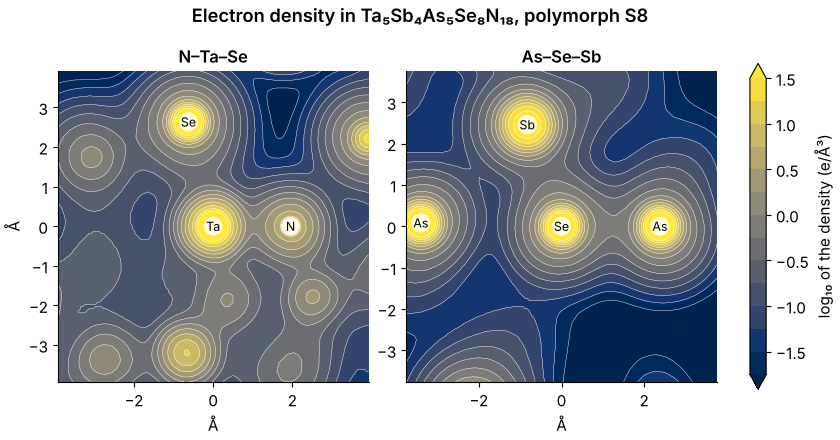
The density of all electrons in planes through N–Ta–Se and As–Se–Sb, with contours a quarter of a decade apart. Atoms within 0.35 Å of a plane are labelled.

The electron localisation function, ELF, is near 1 where electrons pair, 0.5 in a uniform gas, and near 0 between closed shells. It was found from the smooth valence orbitals on a grid of 24×70×140 points, so it is only qualitative near a nucleus, and means nothing inside the cores. These are its values along the same lines.

| Share | N–N | Ta–N | As–Se | As–As | Sb–As | Ta–Se | Sb–Se | Ta–As | Sb–Sb | Ta–Sb | Ta–Ta |
| --- | --- | --- | --- | --- | --- | --- | --- | --- | --- | --- | --- |
| 0.25 | 0.49 | 0.84 | 0.54 | 0.62 | 0.23 | 0.81 | 0.18 | 0.78 | 0.32 | 0.69 | 0.41 |
| 0.30 | 0.65 | 0.80 | 0.63 | 0.71 | 0.37 | 0.65 | 0.32 | 0.58 | 0.42 | 0.41 | 0.16 |
| 0.35 | 0.76 | 0.70 | 0.67 | 0.74 | 0.44 | 0.43 | 0.40 | 0.32 | 0.45 | 0.22 | 0.13 |
| 0.40 | 0.83 | 0.52 | 0.68 | 0.75 | 0.48 | 0.33 | 0.43 | 0.22 | 0.51 | 0.22 | 0.20 |
| 0.45 | 0.86 | 0.38 | 0.70 | 0.76 | 0.59 | 0.43 | 0.52 | 0.30 | 0.60 | 0.35 | 0.30 |
| 0.50 | 0.87 | 0.38 | 0.75 | 0.77 | 0.71 | 0.65 | 0.66 | 0.52 | 0.64 | 0.52 | 0.34 |
| 0.55 | 0.86 | 0.52 | 0.78 | 0.76 | 0.76 | 0.81 | 0.76 | 0.71 | 0.60 | 0.60 | 0.30 |
| 0.60 | 0.83 | 0.71 | 0.80 | 0.74 | 0.75 | 0.88 | 0.80 | 0.79 | 0.51 | 0.55 | 0.20 |
| 0.65 | 0.76 | 0.82 | 0.80 | 0.73 | 0.75 | 0.90 | 0.81 | 0.81 | 0.45 | 0.48 | 0.13 |
| 0.70 | 0.65 | 0.84 | 0.78 | 0.69 | 0.73 | 0.89 | 0.80 | 0.81 | 0.42 | 0.46 | 0.16 |
| 0.75 | 0.50 | 0.80 | 0.72 | 0.60 | 0.67 | 0.86 | 0.75 | 0.75 | 0.32 | 0.36 | 0.41 |

| Pair | Mean ELF where the density is least |
| --- | --- |
| N–N | 0.87 |
| Ta–N | 0.39 |
| As–Se | 0.74 |
| As–As | 0.77 |
| Sb–As | 0.71 |
| Ta–Se | 0.43 |
| Sb–Se | 0.47 |
| Ta–As | 0.42 |
| Sb–Sb | 0.64 |
| Ta–Sb | 0.30 |
| Ta–Ta | 0.34 |

Its maxima above 0.6 that lie over 0.45 Å from every nucleus mark bonding pairs, lone pairs, or the closed outer shell of an anion or a cation. One this close to a heavy atom can lie inside its core. In a void with almost no density the function is unreliable. Those over 0.5 Å beyond the nearest atom's covalent radius aren't listed. This is the highest beside each site.

| Nearest site | ELF | Fractional position | Distance (Å) | Next nearest | Its distance (Å) |
| --- | --- | --- | --- | --- | --- |
| N5 | 0.97 | 0.500 0.257 0.329 | 0.67 | N15 | 1.77 |
| N16 | 0.97 | 0.792 0.400 0.514 | 0.71 | N3 | 1.81 |
| N13 | 0.97 | 0.042 0.743 0.436 | 0.70 | N12 | 1.79 |
| N1 | 0.97 | 0.625 0.043 0.379 | 0.70 | N6 | 1.79 |
| N11 | 0.97 | 0.708 0.900 0.464 | 0.71 | N14 | 1.81 |
| N15 | 0.97 | 0.625 0.471 0.329 | 0.70 | N5 | 1.79 |
| N8 | 0.97 | 0.292 0.114 0.486 | 0.74 | N10 | 1.84 |
| N2 | 0.97 | 0.917 0.686 0.643 | 0.64 | N17 | 1.74 |
| N10 | 0.97 | 0.000 0.257 0.421 | 0.72 | N8 | 1.82 |
| N3 | 0.97 | 0.500 0.557 0.464 | 0.72 | N16 | 1.81 |
| N17 | 0.97 | 0.167 0.714 0.543 | 0.68 | N2 | 1.77 |
| N12 | 0.97 | 0.250 0.629 0.343 | 0.74 | N13 | 1.83 |
| N14 | 0.97 | 0.583 0.971 0.571 | 0.68 | N11 | 1.77 |
| N6 | 0.97 | 0.250 0.900 0.293 | 0.76 | N1 | 1.85 |
| Se6 | 0.94 | 0.875 0.243 0.971 | 0.95 | As4 | 2.88 |
| Se7 | 0.94 | 0.542 0.786 0.721 | 0.87 | Se4 | 2.91 |
| Se4 | 0.94 | 0.083 0.914 0.664 | 0.86 | N2 | 2.65 |
| Se2 | 0.94 | 0.958 0.229 0.229 | 0.86 | Sb1 | 2.85 |
| Se1 | 0.93 | 0.333 0.457 0.607 | 0.89 | N16 | 2.78 |
| As3 | 0.93 | 0.708 0.743 0.279 | 1.36 | N12 | 2.79 |
| Se5 | 0.93 | 0.125 0.771 0.936 | 0.90 | As1 | 3.05 |
| Se8 | 0.92 | 0.500 0.829 0.136 | 0.85 | As3 | 2.75 |
| Se3 | 0.90 | 0.542 0.486 0.957 | 0.83 | Sb3 | 2.46 |
| As5 | 0.90 | 0.083 0.457 0.236 | 1.25 | N15 | 2.80 |
| As2 | 0.88 | 0.375 0.200 0.043 | 1.24 | Se6 | 3.07 |
| Sb2 | 0.87 | 0.167 0.171 0.579 | 1.52 | N8 | 2.36 |
| N18 | 0.87 | 0.250 0.157 0.829 | 0.59 | Ta4 | 1.58 |
| Ta3 | 0.87 | 0.875 0.429 0.764 | 0.51 | N4 | 1.77 |
| Ta4 | 0.86 | 0.333 0.271 0.821 | 0.47 | N18 | 1.74 |
| As1 | 0.86 | 0.708 0.871 0.014 | 0.95 | Sb3 | 2.55 |
| N4 | 0.86 | 0.833 0.329 0.779 | 0.58 | Ta3 | 1.50 |
| Ta2 | 0.86 | 0.375 0.614 0.836 | 0.49 | N7 | 1.81 |
| N7 | 0.86 | 0.125 0.629 0.786 | 0.67 | Ta2 | 1.54 |
| N9 | 0.86 | 0.375 0.400 0.807 | 0.66 | Ta4 | 1.47 |
| Ta5 | 0.85 | 0.833 0.129 0.743 | 0.46 | N18 | 1.96 |
| Ta1 | 0.85 | 0.083 0.957 0.800 | 0.45 | N18 | 1.88 |
| Sb1 | 0.83 | 0.292 0.971 0.214 | 1.47 | N6 | 2.30 |
| Sb4 | 0.82 | 0.958 0.357 0.050 | 1.44 | Se6 | 2.92 |
| As4 | 0.82 | 0.500 0.000 0.879 | 0.91 | Ta1 | 1.83 |
| Sb3 | 0.69 | 0.667 0.714 0.986 | 1.31 | Se5 | 2.62 |

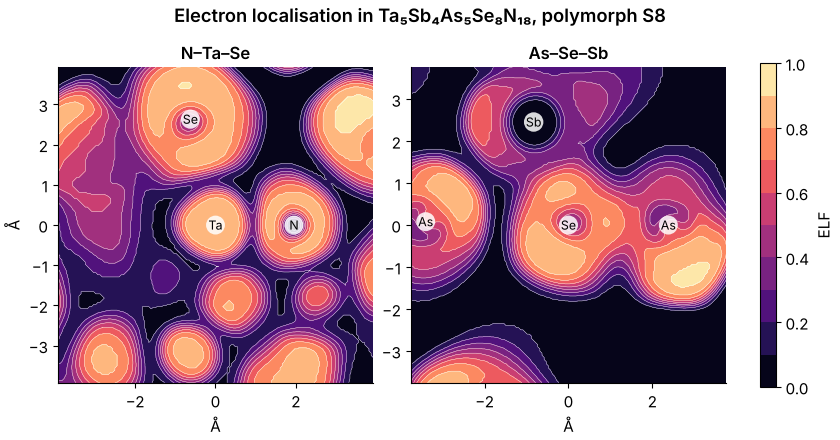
The electron localisation function of the valence electrons in planes through N–Ta–Se and As–Se–Sb. Atoms within 0.35 Å of a plane are labelled, and values inside their cores mean nothing. Any specks or ragged edges where the density is low are numerical noise.

VASP averages an electron's electrostatic energy in the smooth density over a small sphere round each nucleus. Between atoms of one element, a lower energy tends to bind the core electrons more tightly. It isn't a core level, which also feels exchange and correlation, and the true shape of the atom's own shells inside its sphere. So calculated core levels can split by more or less. These are VASP's values in eV, with the atoms in order of atomic number.

```
 average (electrostatic) potential at core
       1-126.4917       2-126.0648       3-126.2016       4-123.8323       5-126.2257
       6-126.5085       7-123.4877       8-126.2095       9-123.5535      10-126.2068
      11-126.0902      12-126.2311      13-126.2129      14-126.1023      15-126.2178
      16-126.2116      17-126.0333      18-123.8761      19 -39.2367      20 -38.9960
      21 -39.4603      22 -39.3817      23 -39.0671      24 -59.4047      25 -59.8552
      26 -59.3232      27 -59.6408      28 -59.3249      29 -59.9177      30 -59.4545
      31 -60.0476      32 -90.0492      33 -89.2602      34 -90.0747      35 -89.8701
      36 -98.1110      37 -98.7462      38 -98.6852      39 -98.8461      40 -98.4837
```

| Site | Energy at the core (eV) | Below the element's mean (eV) | Madelung potential of the Bader charges (V) | Of the nominal charges (V) |
| --- | --- | --- | --- | --- |
| Ta1 | -98.111 | -0.46 | -9.60 | +95.42 |
| Ta2 | -98.746 | +0.17 | -18.46 | +55.06 |
| Ta3 | -98.685 | +0.11 | -20.31 | -25.66 |
| Ta4 | -98.846 | +0.27 | -19.69 | +91.12 |
| Ta5 | -98.484 | -0.09 | -11.60 | +27.32 |
| Sb1 | -90.049 | +0.24 | -6.05 | +74.99 |
| Sb2 | -89.260 | -0.55 | +2.37 | -97.18 |
| Sb3 | -90.075 | +0.26 | -2.77 | +195.95 |
| Sb4 | -89.870 | +0.06 | -1.18 | +182.40 |
| As1 | -39.237 | +0.01 | -0.33 | +230.54 |
| As2 | -38.996 | -0.23 | +0.33 | +213.54 |
| As3 | -39.460 | +0.23 | -3.03 | +23.64 |
| As4 | -39.382 | +0.15 | +3.85 | +193.98 |
| As5 | -39.067 | -0.16 | -0.09 | +63.16 |
| Se1 | -59.405 | -0.22 | +7.03 | -84.11 |
| Se2 | -59.855 | +0.23 | +3.17 | +89.90 |
| Se3 | -59.323 | -0.30 | +9.45 | +200.13 |
| Se4 | -59.641 | +0.02 | +8.60 | -13.09 |
| Se5 | -59.325 | -0.30 | +10.05 | +204.35 |
| Se6 | -59.918 | +0.30 | +5.98 | +229.12 |
| Se7 | -59.455 | -0.17 | +8.74 | +56.96 |
| Se8 | -60.048 | +0.43 | +4.15 | +183.52 |
| N1 | -126.492 | +0.84 | -1.81 | -192.37 |
| N2 | -126.065 | +0.41 | -2.92 | -179.54 |
| N3 | -126.202 | +0.55 | -3.86 | -269.01 |
| N4 | -123.832 | -1.82 | +25.26 | +143.67 |
| N5 | -126.226 | +0.57 | -3.11 | -164.51 |
| N6 | -126.508 | +0.86 | -0.73 | -138.01 |
| N7 | -123.488 | -2.17 | +20.92 | +91.13 |
| N8 | -126.210 | +0.56 | -2.50 | -253.87 |
| N9 | -123.553 | -2.10 | +23.93 | +113.47 |
| N10 | -126.207 | +0.55 | -1.94 | -257.25 |
| N11 | -126.090 | +0.44 | -2.40 | -259.14 |
| N12 | -126.231 | +0.58 | -1.64 | -196.44 |
| N13 | -126.213 | +0.56 | -2.46 | -241.16 |
| N14 | -126.102 | +0.45 | -1.66 | -228.35 |
| N15 | -126.218 | +0.56 | -2.63 | -159.08 |
| N16 | -126.212 | +0.56 | -2.41 | -258.59 |
| N17 | -126.033 | +0.38 | -3.61 | -228.76 |
| N18 | -123.876 | -1.78 | +24.01 | +176.12 |

The Madelung potentials are Ewald sums over point charges at the other nuclei. A higher one binds electrons more tightly, but it leaves out the atom's own charge and the shapes of its neighbours, so it need not follow small shifts. Their energy, E = ½ Σ qV, is -4.57 eV per atom with the Bader charges and 154.91 with the nominal ones.

## Powder patterns and thermal motion of polymorph S8

DFT here is VASP in r²SCAN+rVV10.

The phonons here are calculated in the learned interatomic potential that was used for the structure search.

A powder pattern is how a laboratory would recognise the phase. The lines' places follow from the cell by Bragg's law, λ = 2d sin θ, and their strengths from the structure factor F = Σ f·exp(−2π² g·U·g)·exp(2πi g·r), summed over the atoms. Here g is the reciprocal vector of length 1/d, r an atom's place, U its tensor of mean square displacements, and f its scattering strength. For X-rays f starts at the atomic number and falls with sin θ/λ, and for neutrons it's a fixed length, which doesn't grow with the atomic number. Both come from standard tables for neutral, natural atoms. The wavelength is set to λ = 1.5406 Å (copper Kα₁) throughout.

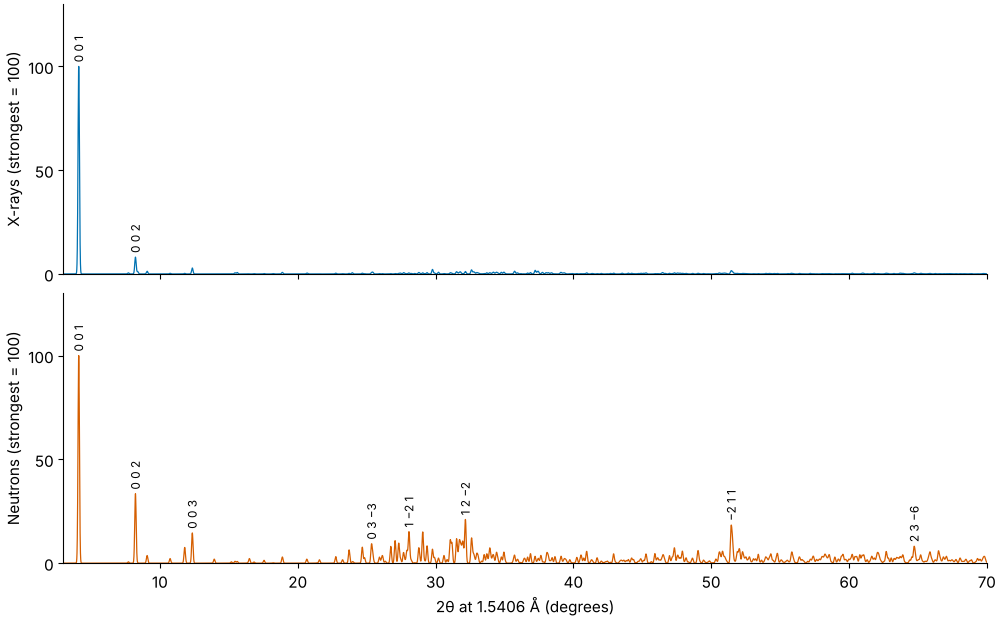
The calculated powder pattern of S8, for X-rays (top) and neutrons (bottom). Lines are given a full width of 0.12°, and some strong peaks are labelled, in the conventional cell of S8, by the reflection that adds the most at their top.

### Polymorph S8

DFT's static cell, in P1, has a = 3.551, b = 11.646 and c = 21.617 Å, with α = 94.8°, β = 93.5° and γ = 98.7°. No thermal expansion could be calculated for it, so that cell is used, and a warm sample's lines would shift.

Its harmonic phonons in the learned potential aren't all real as interpolated, so no thermal factors are applied, and the lines at high angles are too strong.

#### The strongest X-ray line, worked through

For 0 0 1, d = 21.4807 Å, so 2θ = 4.11° and sin θ/λ = 0.0233 per Å. Each element's sum is over its atoms in the calculated cell of 40, and holds their phases.

| Element | f (electrons) | Sum, real part | Imaginary part |
| --- | --- | --- | --- |
| N | 6.95 | −9.979 | 0.251 |
| As | 32.82 | 3.263 | 1.720 |
| Se | 33.83 | 2.708 | −2.586 |
| Sb | 50.75 | 1.758 | 0.747 |
| Ta | 72.69 | 1.330 | −4.653 |

Adding f times each sum gives |F| = 456.1 electrons. The line's strength is |F|² times the number of equivalent reflections, 2, times the Lorentz and polarisation factor (1 + cos²2θ)/(sin²θ·cos θ) = 1552.3. Neutrons have the same form without the factor 1 + cos²2θ.

#### Lines

From 2θ = 3.1° to 70°, 259 distinct reflections reach 1% of the strongest for X-rays or for neutrons. These are the 150 strongest. Reflections that overlap are listed apart.

| h k l | d (Å) | 2θ (°) | Equivalents | X-ray F (electrons) | X-ray strength (strongest = 100) | Neutron F (fm) | Neutron strength (strongest = 100) |
| --- | --- | --- | --- | --- | --- | --- | --- |
| 0 0 1 | 21.4807 | 4.11 | 2 | 456.1 | 100.0 | 47.0 | 100.0 |
| 0 0 2 | 10.7404 | 8.23 | 2 | 260.4 | 8.1 | 54.3 | 33.5 |
| 0 1 1 | 9.7387 | 9.07 | 2 | 115.0 | 1.3 | 19.8 | 3.7 |
| 0 1 −2 | 8.2320 | 10.74 | 2 | 65.6 | 0.3 | 18.2 | 2.2 |
| 0 1 2 | 7.4936 | 11.80 | 2 | 69.2 | 0.3 | 36.9 | 7.6 |
| 0 0 3 | 7.1602 | 12.35 | 2 | 233.7 | 2.9 | 53.6 | 14.6 |
| 0 1 −3 | 6.3462 | 13.94 | 2 | 30.1 | 0.0 | 22.0 | 1.9 |
| 0 0 4 | 5.3702 | 16.49 | 2 | 36.6 | 0.0 | 27.8 | 2.2 |
| 0 2 −3 | 4.6942 | 18.89 | 2 | 127.1 | 0.4 | 28.1 | 1.7 |
| 0 0 5 | 4.2961 | 20.66 | 2 | 128.9 | 0.3 | 31.9 | 1.9 |
| 0 1 5 | 3.9041 | 22.76 | 2 | 156.2 | 0.4 | 45.4 | 3.1 |
| 0 2 4 | 3.7468 | 23.73 | 2 | 139.0 | 0.3 | 67.4 | 6.4 |
| 0 2 −5 | 3.6036 | 24.69 | 2 | 170.1 | 0.4 | 76.7 | 7.7 |
| 0 0 6 | 3.5801 | 24.85 | 2 | 103.2 | 0.1 | 44.7 | 2.6 |
| 0 3 −3 | 3.5101 | 25.35 | 2 | 194.2 | 0.5 | 80.2 | 8.0 |
| 0 3 2 | 3.4971 | 25.45 | 2 | 214.5 | 0.5 | 48.1 | 2.9 |
| 1 −1 1 | 3.4339 | 25.93 | 2 | 129.8 | 0.2 | 49.4 | 2.9 |
| 1 0 1 | 3.4137 | 26.08 | 2 | 22.5 | 0.0 | 38.0 | 1.7 |
| 1 0 −2 | 3.4038 | 26.16 | 2 | 114.4 | 0.1 | 50.6 | 3.0 |
| 0 1 6 | 3.3294 | 26.75 | 2 | 124.0 | 0.2 | 85.0 | 8.1 |
| 0 2 5 | 3.2922 | 27.06 | 2 | 116.1 | 0.1 | 96.0 | 10.1 |
| 0 3 −4 | 3.2609 | 27.33 | 2 | 149.8 | 0.2 | 92.9 | 9.3 |
| 0 3 3 | 3.2462 | 27.45 | 2 | 175.9 | 0.3 | 41.6 | 1.8 |
| 1 −2 0 | 3.2211 | 27.67 | 2 | 143.7 | 0.2 | 61.0 | 3.9 |
| −1 2 1 | 3.1932 | 27.92 | 2 | 95.2 | 0.1 | 75.4 | 5.9 |
| 1 −2 1 | 3.1778 | 28.06 | 2 | 213.2 | 0.4 | 97.4 | 9.7 |
| 0 2 −6 | 3.1731 | 28.10 | 2 | 77.9 | 0.1 | 81.4 | 6.8 |
| −1 2 2 | 3.0993 | 28.78 | 2 | 263.9 | 0.6 | 84.1 | 6.9 |
| 1 −2 2 | 3.0715 | 29.05 | 2 | 110.4 | 0.1 | 57.4 | 3.2 |
| 0 0 7 | 3.0687 | 29.08 | 2 | 218.1 | 0.4 | 113.0 | 12.2 |
| 1 1 −3 | 3.0382 | 29.37 | 2 | 119.4 | 0.1 | 60.8 | 3.5 |
| 0 1 −7 | 3.0363 | 29.39 | 2 | 180.1 | 0.3 | 71.5 | 4.8 |
| −1 1 4 | 2.9998 | 29.76 | 2 | 166.0 | 0.2 | 49.8 | 2.3 |
| 1 1 2 | 2.9973 | 29.78 | 2 | 343.8 | 1.0 | 67.8 | 4.2 |
| 0 3 4 | 2.9834 | 29.93 | 2 | 225.7 | 0.4 | 54.3 | 2.7 |
| −1 2 3 | 2.9557 | 30.21 | 2 | 317.1 | 0.8 | 52.4 | 2.4 |
| 1 −2 3 | 2.9196 | 30.60 | 2 | 128.4 | 0.1 | 54.1 | 2.5 |
| 0 1 7 | 2.8971 | 30.84 | 2 | 22.7 | 0.0 | 45.0 | 1.7 |
| 1 1 −4 | 2.8779 | 31.05 | 2 | 134.9 | 0.1 | 78.5 | 5.2 |
| 0 4 −1 | 2.8756 | 31.08 | 2 | 166.8 | 0.2 | 65.7 | 3.6 |
| 1 −1 4 | 2.8745 | 31.09 | 2 | 184.3 | 0.3 | 54.5 | 2.5 |
| 0 4 0 | 2.8651 | 31.19 | 2 | 195.2 | 0.3 | 104.7 | 9.2 |
| 1 0 4 | 2.8361 | 31.52 | 2 | 363.1 | 1.0 | 105.4 | 9.1 |
| 1 1 3 | 2.8294 | 31.60 | 2 | 183.9 | 0.3 | 58.6 | 2.8 |
| 1 0 −5 | 2.8192 | 31.71 | 2 | 237.5 | 0.4 | 98.1 | 7.8 |
| 1 2 −1 | 2.8121 | 31.80 | 2 | 262.7 | 0.5 | 84.4 | 5.8 |
| 0 4 1 | 2.8057 | 31.87 | 2 | 130.8 | 0.1 | 81.1 | 5.3 |
| 1 2 0 | 2.7971 | 31.97 | 2 | 112.0 | 0.1 | 107.5 | 9.2 |
| 1 −3 1 | 2.7899 | 32.05 | 2 | 88.3 | 0.1 | 54.3 | 2.3 |
| −1 3 1 | 2.7837 | 32.13 | 2 | 117.5 | 0.1 | 69.6 | 3.8 |
| −1 1 5 | 2.7800 | 32.17 | 2 | 365.9 | 1.0 | 92.2 | 6.7 |
| 1 2 −2 | 2.7795 | 32.18 | 2 | 60.1 | 0.0 | 116.5 | 10.7 |
| 0 3 −6 | 2.7440 | 32.61 | 2 | 496.0 | 1.7 | 109.8 | 9.3 |
| 1 −2 4 | 2.7425 | 32.63 | 2 | 149.3 | 0.2 | 53.5 | 2.2 |
| 1 2 1 | 2.7368 | 32.70 | 2 | 224.7 | 0.4 | 60.3 | 2.8 |
| 0 3 5 | 2.7303 | 32.77 | 2 | 343.3 | 0.8 | 62.9 | 3.0 |
| −1 3 2 | 2.7133 | 32.99 | 2 | 300.7 | 0.6 | 73.6 | 4.1 |
| 0 4 2 | 2.7058 | 33.08 | 2 | 153.7 | 0.2 | 62.4 | 2.9 |
| 0 1 −8 | 2.6706 | 33.53 | 2 | 175.1 | 0.2 | 75.0 | 4.1 |
| 1 −1 5 | 2.6559 | 33.72 | 2 | 290.6 | 0.5 | 78.7 | 4.5 |
| 1 2 2 | 2.6394 | 33.94 | 2 | 289.1 | 0.5 | 96.5 | 6.7 |
| 0 4 −4 | 2.6326 | 34.03 | 2 | 165.3 | 0.2 | 50.5 | 1.8 |
| 1 −3 3 | 2.6240 | 34.14 | 2 | 239.2 | 0.4 | 59.0 | 2.5 |
| 1 0 5 | 2.6186 | 34.21 | 2 | 332.2 | 0.7 | 63.6 | 2.9 |
| 1 0 −6 | 2.6023 | 34.44 | 2 | 296.5 | 0.5 | 71.6 | 3.6 |
| 0 4 3 | 2.5779 | 34.77 | 2 | 364.5 | 0.8 | 65.9 | 3.0 |
| −1 1 6 | 2.5650 | 34.95 | 2 | 360.0 | 0.8 | 83.3 | 4.7 |
| 0 3 −7 | 2.5103 | 35.74 | 2 | 462.9 | 1.2 | 60.6 | 2.4 |
| 1 1 5 | 2.4610 | 36.48 | 2 | 23.0 | 0.0 | 54.8 | 1.9 |
| 1 −1 6 | 2.4482 | 36.68 | 2 | 295.5 | 0.5 | 68.5 | 2.9 |
| 0 4 4 | 2.4347 | 36.89 | 2 | 349.1 | 0.7 | 86.3 | 4.6 |
| 1 0 6 | 2.4135 | 37.22 | 2 | 318.3 | 0.5 | 59.8 | 2.2 |
| −1 4 1 | 2.3888 | 37.62 | 2 | 82.8 | 0.0 | 58.3 | 2.0 |
| 0 0 9 | 2.3867 | 37.66 | 2 | 112.3 | 0.1 | 56.4 | 1.9 |
| 1 −3 5 | 2.3614 | 38.08 | 2 | 137.6 | 0.1 | 85.0 | 4.2 |
| 1 3 1 | 2.3557 | 38.17 | 2 | 240.1 | 0.3 | 75.6 | 3.3 |
| −1 4 2 | 2.3389 | 38.46 | 2 | 243.7 | 0.3 | 67.8 | 2.6 |
| 1 2 −6 | 2.3270 | 38.66 | 2 | 140.4 | 0.1 | 74.6 | 3.1 |
| 0 3 −8 | 2.3007 | 39.12 | 2 | 304.0 | 0.4 | 62.5 | 2.2 |
| 1 2 5 | 2.2381 | 40.26 | 2 | 192.3 | 0.2 | 64.4 | 2.2 |
| 1 −4 4 | 2.2222 | 40.56 | 2 | 89.0 | 0.0 | 73.9 | 2.8 |
| 1 0 −8 | 2.2122 | 40.76 | 2 | 172.0 | 0.1 | 68.9 | 2.4 |
| −1 3 6 | 2.2014 | 40.96 | 2 | 150.3 | 0.1 | 68.3 | 2.4 |
| 1 1 −8 | 2.1631 | 41.72 | 2 | 188.1 | 0.1 | 72.5 | 2.6 |
| 1 3 4 | 2.1055 | 42.92 | 2 | 88.3 | 0.0 | 61.8 | 1.8 |
| 1 −2 8 | 2.0460 | 44.23 | 2 | 282.6 | 0.3 | 65.3 | 1.9 |
| 0 5 4 | 2.0401 | 44.37 | 2 | 177.1 | 0.1 | 61.9 | 1.7 |
| −1 1 9 | 2.0170 | 44.90 | 2 | 284.4 | 0.3 | 63.7 | 1.8 |
| 1 3 −7 | 2.0003 | 45.30 | 2 | 282.9 | 0.3 | 73.4 | 2.3 |
| −1 4 6 | 1.9751 | 45.91 | 2 | 244.1 | 0.2 | 105.0 | 4.6 |
| 1 2 7 | 1.9661 | 46.13 | 2 | 203.1 | 0.1 | 71.4 | 2.1 |
| 1 −3 8 | 1.9500 | 46.54 | 2 | 132.5 | 0.1 | 69.9 | 2.0 |
| −1 3 8 | 1.9331 | 46.97 | 2 | 253.8 | 0.2 | 80.5 | 2.6 |
| 1 −4 7 | 1.9214 | 47.27 | 2 | 193.8 | 0.1 | 74.6 | 2.2 |
| 1 2 −9 | 1.9187 | 47.34 | 2 | 135.9 | 0.1 | 90.3 | 3.2 |
| 0 6 −1 | 1.9185 | 47.34 | 2 | 390.2 | 0.5 | 90.8 | 3.3 |
| 0 6 0 | 1.9101 | 47.57 | 2 | 287.3 | 0.2 | 67.7 | 1.8 |
| 1 3 6 | 1.8983 | 47.88 | 2 | 172.8 | 0.1 | 77.8 | 2.3 |
| 1 −5 5 | 1.8973 | 47.91 | 2 | 163.2 | 0.1 | 74.6 | 2.2 |
| 0 6 1 | 1.8870 | 48.19 | 2 | 292.9 | 0.3 | 79.3 | 2.4 |
| 0 6 −4 | 1.8555 | 49.06 | 2 | 305.6 | 0.3 | 117.1 | 5.1 |
| −1 3 9 | 1.8115 | 50.33 | 2 | 224.3 | 0.1 | 69.0 | 1.7 |
| 0 6 3 | 1.8038 | 50.56 | 2 | 327.4 | 0.3 | 87.6 | 2.7 |
| 1 3 7 | 1.7962 | 50.79 | 2 | 174.4 | 0.1 | 90.8 | 2.9 |
| 1 3 −9 | 1.7941 | 50.85 | 2 | 159.6 | 0.1 | 76.5 | 2.0 |
| 1 −6 2 | 1.7900 | 50.98 | 2 | 250.9 | 0.2 | 79.8 | 2.2 |
| −2 1 1 | 1.7750 | 51.44 | 2 | 728.2 | 1.3 | 212.2 | 15.5 |
| 1 0 10 | 1.7723 | 51.52 | 2 | 239.2 | 0.1 | 95.2 | 3.1 |
| 2 −1 0 | 1.7720 | 51.53 | 2 | 533.0 | 0.7 | 137.8 | 6.5 |
| 1 5 −4 | 1.7604 | 51.90 | 2 | 232.8 | 0.1 | 100.6 | 3.4 |
| 2 −1 1 | 1.7571 | 52.00 | 2 | 188.1 | 0.1 | 98.3 | 3.3 |
| 0 6 −6 | 1.7551 | 52.07 | 2 | 72.5 | 0.0 | 74.5 | 1.9 |
| 2 0 −1 | 1.7548 | 52.08 | 2 | 90.0 | 0.0 | 85.9 | 2.5 |
| 0 6 4 | 1.7485 | 52.28 | 2 | 273.6 | 0.2 | 92.8 | 2.9 |
| −2 1 3 | 1.7454 | 52.38 | 2 | 246.0 | 0.1 | 74.8 | 1.9 |
| −1 1 11 | 1.7407 | 52.53 | 2 | 232.7 | 0.1 | 86.2 | 2.5 |
| 1 5 −5 | 1.7242 | 53.07 | 2 | 165.8 | 0.1 | 74.9 | 1.8 |
| 1 −4 9 | 1.7198 | 53.22 | 2 | 180.5 | 0.1 | 74.4 | 1.8 |
| 1 −3 10 | 1.7139 | 53.42 | 2 | 235.4 | 0.1 | 108.5 | 3.8 |
| 1 3 8 | 1.6982 | 53.95 | 2 | 303.5 | 0.2 | 85.3 | 2.3 |
| 1 −6 5 | 1.6906 | 54.21 | 2 | 297.9 | 0.2 | 78.0 | 1.9 |
| 1 2 −11 | 1.6873 | 54.33 | 2 | 241.6 | 0.1 | 92.2 | 2.7 |
| 0 3 11 | 1.6762 | 54.72 | 2 | 159.9 | 0.1 | 73.7 | 1.7 |
| −1 4 9 | 1.6736 | 54.81 | 2 | 292.8 | 0.2 | 94.9 | 2.8 |
| 1 0 −12 | 1.6446 | 55.86 | 2 | 112.5 | 0.0 | 77.2 | 1.8 |
| 0 7 −1 | 1.6442 | 55.87 | 2 | 232.8 | 0.1 | 81.7 | 2.0 |
| 0 7 −2 | 1.6416 | 55.97 | 2 | 211.8 | 0.1 | 79.8 | 1.9 |
| −1 4 10 | 1.5826 | 58.25 | 2 | 168.6 | 0.1 | 82.9 | 1.9 |
| 1 5 −8 | 1.5743 | 58.59 | 2 | 209.9 | 0.1 | 93.0 | 2.4 |
| 1 4 8 | 1.5541 | 59.42 | 2 | 201.3 | 0.1 | 86.5 | 2.0 |
| 2 −1 6 | 1.5506 | 59.58 | 2 | 131.8 | 0.0 | 86.4 | 2.0 |
| 1 −7 4 | 1.5412 | 59.98 | 2 | 205.1 | 0.1 | 79.4 | 1.7 |
| 1 −6 8 | 1.5309 | 60.42 | 2 | 247.0 | 0.1 | 98.2 | 2.6 |
| −2 1 8 | 1.5227 | 60.78 | 2 | 166.7 | 0.0 | 106.1 | 3.0 |
| 2 0 −8 | 1.5192 | 60.93 | 2 | 140.8 | 0.0 | 81.9 | 1.8 |
| 1 −3 12 | 1.5158 | 61.08 | 2 | 244.5 | 0.1 | 99.6 | 2.6 |
| 1 2 −13 | 1.4936 | 62.09 | 2 | 262.4 | 0.1 | 109.8 | 3.1 |
| 0 6 8 | 1.4917 | 62.18 | 2 | 100.3 | 0.0 | 82.7 | 1.7 |
| 1 4 9 | 1.4810 | 62.68 | 2 | 201.0 | 0.1 | 98.9 | 2.5 |
| 1 −6 9 | 1.4729 | 63.06 | 2 | 173.4 | 0.0 | 88.5 | 2.0 |
| 2 0 −9 | 1.4647 | 63.46 | 2 | 174.8 | 0.0 | 91.2 | 2.1 |
| −1 5 10 | 1.4625 | 63.57 | 2 | 174.4 | 0.0 | 90.5 | 2.0 |
| 2 −4 6 | 1.4598 | 63.70 | 2 | 386.7 | 0.2 | 84.7 | 1.8 |
| 1 −4 12 | 1.4563 | 63.87 | 2 | 284.1 | 0.1 | 85.0 | 1.8 |
| −2 5 4 | 1.4551 | 63.92 | 2 | 340.9 | 0.2 | 105.8 | 2.7 |
| 2 3 3 | 1.4424 | 64.56 | 2 | 332.6 | 0.2 | 109.0 | 2.9 |
| 2 3 −6 | 1.4396 | 64.70 | 2 | 150.8 | 0.0 | 102.2 | 2.5 |
| 2 −4 7 | 1.4165 | 65.89 | 2 | 328.1 | 0.2 | 129.3 | 3.9 |
| 2 4 −1 | 1.4053 | 66.48 | 2 | 134.1 | 0.0 | 89.8 | 1.9 |
| 0 1 15 | 1.4049 | 66.50 | 2 | 135.5 | 0.0 | 101.8 | 2.4 |

### Limits

Texture, absorption, anomalous scattering and diffuse scattering are left out. No thermal factors or expansion could be calculated for S8, since too many of its interpolated phonons in the learned potential are imaginary.

## Optical properties of Ta5Sb4As5Se8N18 in polymorph S8

It is one ordered structure, in space group P1.

#### Set-up

The cell has 40 atoms, and these vectors in Å, which fix the axes x, y and z and all fractional coordinates: a₁ = (3.5507, -0.0001, -0.0002); a₂ = (-1.7657, 11.5114, -0.0014); a₃ = (-1.3268, -2.0233, 21.4810). The ground state is that of r²SCAN+rVV10 in VASP, at 600 eV on a 10×3×2 mesh, with 338 valence electrons.

```
       N       E                     dE             d eps       ncg     rms          rms(c)
DAV:   1    -0.719783264476E+03   -0.71978E+03   -0.19639E+01 23352   0.274E+01    0.604E+01
DAV:   2    -0.721709625000E+03   -0.19264E+01   -0.38345E+01 24928   0.298E+01    0.506E+01
DAV:   3    -0.722840759332E+03   -0.11311E+01   -0.94248E+01 24664   0.434E+01    0.311E+01
DAV:   4    -0.717452938562E+03    0.53878E+01   -0.39929E+01 25000   0.277E+01    0.643E+00
DAV:   5    -0.715907014419E+03    0.15459E+01   -0.82272E+00 24792   0.126E+01    0.389E+00
DAV:   6    -0.715735445011E+03    0.17157E+00   -0.12233E+00 24704   0.666E+00    0.467E+00
DAV:   7    -0.715706077952E+03    0.29367E-01   -0.23901E-01 25296   0.253E+00    0.408E+00
DAV:   8    -0.715572430908E+03    0.13365E+00   -0.91809E-02 25200   0.235E+00    0.315E+00
DAV:   9    -0.715506223242E+03    0.66208E-01   -0.17117E-01 25016   0.302E+00    0.997E-01
DAV:  10    -0.715518771029E+03   -0.12548E-01   -0.99780E-02 25536   0.112E+00    0.978E-01
DAV:  11    -0.715519486509E+03   -0.71548E-03   -0.82292E-03 26360   0.453E-01    0.960E-01
DAV:  12    -0.715519676222E+03   -0.18971E-03   -0.17911E-03 23856   0.155E-01    0.904E-01
DAV:  13    -0.715534604267E+03   -0.14928E-01   -0.91638E-03 24512   0.697E-01    0.175E+00
DAV:  14    -0.715538778101E+03   -0.41738E-02   -0.14051E-02 24760   0.626E-01    0.128E+00
DAV:  15    -0.715550582711E+03   -0.11805E-01   -0.15137E-02 25168   0.779E-01    0.234E+00
DAV:  16    -0.715576460339E+03   -0.25878E-01   -0.25168E-02 25016   0.748E-01    0.400E+00
DAV:  17    -0.715586544147E+03   -0.10084E-01   -0.97359E-03 24960   0.431E-01    0.523E+00
DAV:  18    -0.715623626429E+03   -0.37082E-01   -0.13989E-02 25200   0.701E-01    0.634E+00
DAV:  19    -0.715605484933E+03    0.18141E-01   -0.50051E-03 24328   0.514E-01    0.567E+00
DAV:  20    -0.715648742437E+03   -0.43258E-01   -0.15542E-02 23328   0.805E-01    0.713E+00
DAV:  21    -0.715617750934E+03    0.30992E-01   -0.70746E-03 23800   0.691E-01    0.582E+00
DAV:  22    -0.715593047652E+03    0.24703E-01   -0.93030E-03 24440   0.485E-01    0.518E+00
DAV:  23    -0.715559431265E+03    0.33616E-01   -0.21811E-02 24336   0.836E-01    0.389E+00
DAV:  24    -0.715524760791E+03    0.34670E-01   -0.67120E-02 24400   0.144E+00    0.150E+00
DAV:  25    -0.715523744981E+03    0.10158E-02   -0.26889E-02 25512   0.763E-01    0.133E+00
DAV:  26    -0.715523797681E+03   -0.52700E-04   -0.26652E-03 25168   0.261E-01    0.129E+00
DAV:  27    -0.715523848882E+03   -0.51201E-04   -0.62292E-04 23008   0.110E-01    0.134E+00
DAV:  28    -0.715523437748E+03    0.41113E-03   -0.29109E-04 20296   0.837E-02    0.137E+00
DAV:  29    -0.715525169345E+03   -0.17316E-02   -0.22870E-04 19976   0.152E-01    0.152E+00
DAV:  30    -0.715528113077E+03   -0.29437E-02   -0.37581E-03 23392   0.359E-01    0.207E+00
DAV:  31    -0.715522961528E+03    0.51515E-02   -0.54627E-03 24856   0.560E-01    0.246E+00
DAV:  32    -0.715520673699E+03    0.22878E-02   -0.73410E-03 25352   0.311E-01    0.240E+00
DAV:  33    -0.715520755319E+03   -0.81620E-04   -0.37010E-03 25288   0.278E-01    0.259E+00
DAV:  34    -0.715516409920E+03    0.43454E-02   -0.51274E-03 23552   0.337E-01    0.188E+00
DAV:  35    -0.715515425948E+03    0.98397E-03   -0.26249E-03 23440   0.220E-01    0.172E+00
DAV:  36    -0.715514735271E+03    0.69068E-03   -0.66512E-04 23208   0.158E-01    0.149E+00
DAV:  37    -0.715513203590E+03    0.15317E-02   -0.28590E-03 22968   0.335E-01    0.866E-01
DAV:  38    -0.715513068055E+03    0.13553E-03   -0.10963E-03 24544   0.182E-01    0.710E-01
DAV:  39    -0.715512922694E+03    0.14536E-03   -0.29406E-04 22048   0.940E-02    0.553E-01
DAV:  40    -0.715512762287E+03    0.16041E-03   -0.32187E-04 21312   0.118E-01    0.298E-01
DAV:  41    -0.715512726652E+03    0.35635E-04   -0.24403E-04 21368   0.902E-02    0.101E-01
DAV:  42    -0.715512711188E+03    0.15465E-04   -0.51474E-05 14616   0.616E-02    0.521E-02
DAV:  43    -0.715512705965E+03    0.52224E-05   -0.12764E-05 10888   0.489E-02
   1 F= -.71551271E+03 E0= -.71550470E+03  d E =-.160061E-01
```

Its density was then held while many empty bands were found on other meshes. ε₂ is the sum of the squared dipoles of all the vertical transitions at each energy, broadened by Gaussians of 0.2 eV, and ε₁ follows from it by the Kramers–Kronig relation. This treats electrons and holes as independent, so it has no excitons, no local fields and no transitions that need a phonon. These are the optical run's main settings.

```
ENCUT = 600
NBANDS = 417
ISMEAR = 0
SIGMA = 0.2
METAGGA = R2SCAN
LUSE_VDW = True
BPARAM = 11.95
CPARAM = 0.0093
ICHARG = 11
LOPTICS = True
OMEGAMAX = 120
NEDOS = 12001
CSHIFT = 0.01
```

#### Convergence

Bands cross the Fermi level, so there is no gap, and the free electrons screen light with a plasma energy ωp, which their velocities at the Fermi level set. The run has no spin. Magnetic order or a larger cell, which it doesn't allow, could open a gap. A run is complete up to its top band's lowest level, measured from the Fermi level, and VASP rounds the number of bands up to suit its processors.

On the 5×2×2 mesh VASP gives this tensor of ωp², in eV²:

```
 plasma frequency squared (from intraband transitions)
       3.305       0.003      -0.000
       0.003       0.061      -0.000
      -0.000      -0.000       0.000
```

On the 6×2×2 mesh VASP gives this tensor of ωp², in eV²:

```
 plasma frequency squared (from intraband transitions)
       7.628      -0.056      -0.000
      -0.056       0.044      -0.000
      -0.000      -0.000       0.000
```

On the 7×2×2 mesh VASP gives this tensor of ωp², in eV²:

```
 plasma frequency squared (from intraband transitions)
       3.183      -0.053      -0.000
      -0.053       0.020       0.000
      -0.000       0.000       0.000
```

| Mesh | Distinct points | Bands | Complete to (eV) | ωp² along x (eV²) | Along y | Along z |
| --- | --- | --- | --- | --- | --- | --- |
| 5×2×2 | 12 | 432 | 22.75 | 3.31 | 0.06 | 0.00 |
| 6×2×2 | 16 | 432 | 22.77 | 7.63 | 0.04 | 0.00 |
| 7×2×2 | 16 | 432 | 22.71 | 3.18 | 0.02 | 0.00 |

A metal's sums are rough, so the meshes are averaged. The free electrons add −ωp² / (ω (ω + iγ)) to the tensor, with an assumed damping γ of 0.1 eV. VASP's mean ωp² is 1.582 eV², whose root is 1.26 eV.

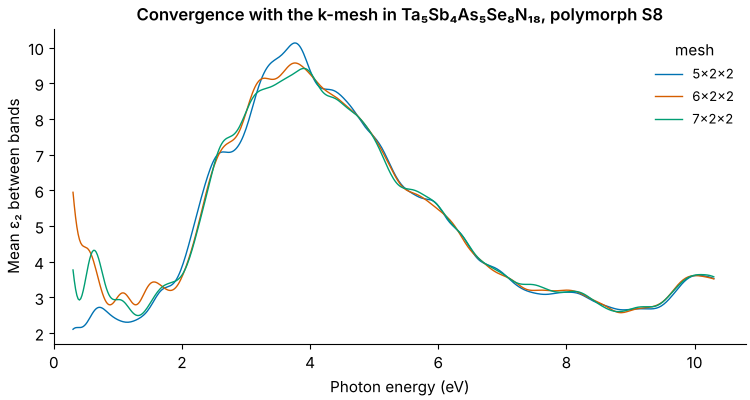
The mean ε₂ of transitions between bands on each k-mesh, as calculated, with no shift and no further smoothing.

#### The spectrum

 These are rows of VASP's imaginary part, every 0.1 eV and then every 0.5, on the 7×2×2 mesh, which has only the transitions between bands.

```
  frequency dependent IMAGINARY DIELECTRIC FUNCTION (independent particle, no local field effects) density-density
     E(ev)      X         Y         Z
    0.100000   12.464069    0.628630    0.400521
    0.200000   14.437462    0.905550    0.679588
    0.300000    9.636866    0.867267    0.795951
    0.400000    6.967216    0.871195    0.930179
    0.500000    8.287697    1.158613    1.209066
    0.600000    9.851880    1.543430    1.447692
    0.700000    9.061479    1.711043    1.488204
    0.800000    6.915751    1.710831    1.517140
    0.900000    5.310849    1.802458    1.808536
    1.000000    4.563832    1.998510    2.258111
    1.100000    4.012617    2.129467    2.460908
    1.200000    3.362040    2.260662    2.297858
    1.300000    2.850093    2.670082    1.961853
    1.400000    2.730546    3.381044    1.613943
    1.500000    2.965382    4.060749    1.452692
    1.600000    3.303085    4.388952    1.633995
    1.700000    3.611467    4.278855    2.027855
    1.800000    3.959445    3.886350    2.339397
    1.900000    4.343242    3.581731    2.446945
    2.000000    4.645173    3.693042    2.538455
    2.100000    4.866620    4.278023    2.882159
    2.200000    5.105300    5.175519    3.514724
    2.300000    5.386247    6.162075    4.282343
    2.400000    5.778719    7.100046    5.089152
    2.500000    6.330386    7.957128    5.819674
    2.600000    6.798844    8.660347    6.249151
    2.700000    6.899780    9.111680    6.364700
    2.800000    6.754288    9.449432    6.453670
    2.900000    6.737810    9.925069    6.711569
    3.000000    7.016288   10.490369    7.088341
    3.100000    7.407111   10.793014    7.527814
    3.200000    7.692914   10.631704    8.002035
    3.300000    7.952874   10.250746    8.338188
    3.400000    8.368107    9.984347    8.375130
    3.500000    8.931075    9.899406    8.192077
    3.600000    9.504299    9.882311    7.964683
    3.700000    9.902128    9.880856    7.874664
    3.800000   10.011799    9.945918    8.056890
    3.900000    9.882697   10.016518    8.348556
    4.000000    9.537816    9.930957    8.461023
    4.100000    8.967622    9.660098    8.435944
    4.200000    8.392135    9.341055    8.516427
    4.300000    8.080455    9.138818    8.681039
    4.400000    7.934291    9.083270    8.679354
    4.500000    7.714467    9.128415    8.446687
    4.600000    7.481183    9.251411    8.112253
    4.700000    7.330969    9.351866    7.754233
    4.800000    7.141397    9.330207    7.429741
    4.900000    6.837379    9.162928    7.202347
    5.000000    6.462630    8.810843    7.064686
    5.100000    6.032624    8.282727    6.937859
    5.200000    5.605603    7.685761    6.746231
    5.300000    5.312185    7.161466    6.511974
    5.400000    5.200965    6.816066    6.340205
    5.500000    5.211638    6.631188    6.295205
    5.600000    5.250707    6.500467    6.300853
    5.700000    5.262385    6.358599    6.220427
    5.800000    5.299706    6.197687    6.032070
    5.900000    5.362252    6.021075    5.816249
    6.000000    5.259827    5.840089    5.605941
    6.100000    4.914759    5.681904    5.379975
    6.200000    4.509875    5.561574    5.176677
    6.300000    4.184215    5.444167    5.028256
    6.400000    3.923766    5.252051    4.832914
    6.500000    3.725590    4.954551    4.521751
    6.600000    3.635082    4.625727    4.201588
    6.700000    3.653292    4.332133    3.976698
    6.800000    3.708915    4.068816    3.845316
    6.900000    3.711106    3.839174    3.780055
    7.000000    3.626884    3.645840    3.734853
    7.100000    3.507049    3.456928    3.663135
    7.200000    3.422393    3.267931    3.594010
    7.300000    3.411213    3.115570    3.587272
    7.400000    3.456782    3.015570    3.625497
    7.500000    3.481123    2.949653    3.629589
    7.600000    3.427865    2.909972    3.560990
    7.700000    3.328469    2.903723    3.445676
    7.800000    3.223565    2.942207    3.335819
    7.900000    3.106390    3.049469    3.271111
    8.000000    2.985823    3.223899    3.246768
    8.100000    2.891008    3.396290    3.223681
    8.200000    2.808870    3.470446    3.170192
    8.300000    2.715025    3.398941    3.089156
    8.400000    2.614637    3.222775    3.000342
    8.500000    2.510604    3.033147    2.921019
    8.600000    2.417433    2.876328    2.848209
    8.700000    2.372563    2.755343    2.777117
    8.800000    2.378725    2.686177    2.741574
    8.900000    2.408826    2.673448    2.778074
    9.000000    2.454009    2.691969    2.867438
    9.100000    2.500892    2.703724    2.956319
    9.200000    2.524378    2.679607    3.010644
    9.300000    2.532987    2.643136    3.027985
    9.400000    2.576704    2.664619    3.044110
    9.500000    2.688445    2.787991    3.123918
    9.600000    2.835714    2.989732    3.298201
    9.700000    2.965917    3.219625    3.531776
    9.800000    3.051829    3.440319    3.769526
    9.900000    3.079343    3.604163    3.980509
   10.000000    3.055602    3.665948    4.148702
   10.100000    3.011021    3.649595    4.258224
   10.200000    2.953414    3.627221    4.301584
   10.300000    2.851692    3.618541    4.261167
   10.500000    2.529783    3.376344    3.836857
   11.000000    2.079515    1.962678    2.357273
   11.500000    1.619453    1.402796    1.713872
   12.000000    1.815505    1.495827    1.899964
   12.500000    2.216989    1.641419    1.818748
   13.000000    1.549808    1.431160    1.391232
   13.500000    1.067725    0.932588    1.061980
   14.000000    1.000662    0.819709    0.913624
   14.500000    0.932447    0.757525    0.803651
   15.000000    0.854732    0.663618    0.771521
   15.500000    0.792168    0.609424    0.677104
   16.000000    0.706344    0.593481    0.627516
   16.500000    0.669956    0.577446    0.591132
   17.000000    0.641210    0.569994    0.558369
   17.500000    0.623027    0.562238    0.510978
   18.000000    0.574497    0.562029    0.480785
   18.500000    0.555084    0.499687    0.459462
   19.000000    0.500192    0.459673    0.441335
   19.500000    0.438491    0.418558    0.413990
   20.000000    0.410870    0.405651    0.406048
   20.500000    0.382068    0.381281    0.389472
   21.000000    0.367804    0.364874    0.363542
   21.500000    0.355000    0.352398    0.355024
   22.000000    0.342612    0.349026    0.332052
   22.500000    0.331612    0.330113    0.309775
```

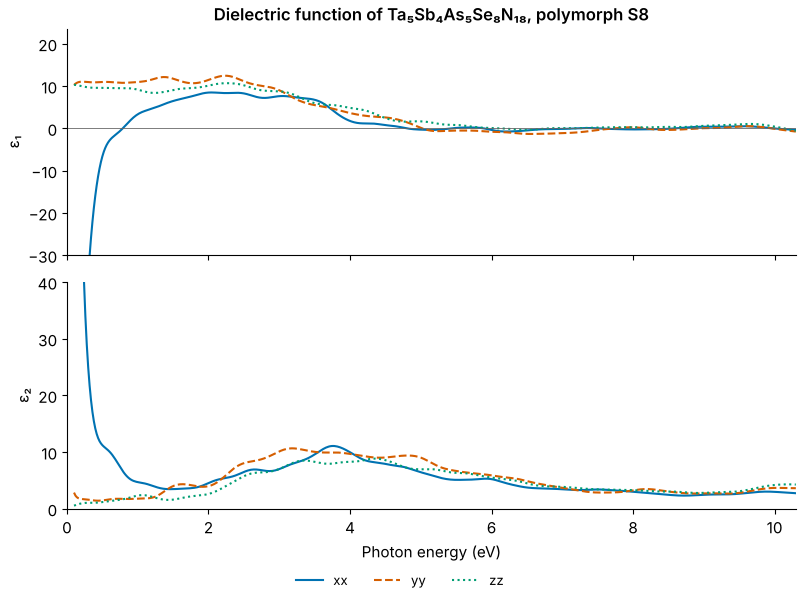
The real (top) and imaginary (bottom) diagonal parts of the dielectric tensor from independent transitions in r²SCAN+rVV10, with the free electrons' term. It is drawn from 0.1 eV, with the scales cut.

The table gives the tensor that results, in the axes above, each value as a mean over 0.02 eV. The complex index is n + ik = √ε, the absorption coefficient is α = 4πk/λ, and the reflectance face on is |(√ε − 1)/(√ε + 1)|². In the table n, k and α are those of the mean of the tensor's diagonal, and R is the mean over its three principal polarisations.

| Energy (eV) | ε₁ xx | ε₁ yy | ε₁ zz | ε₂ xx | ε₂ yy | ε₂ zz | n | k | α (1/µm) | R (%) |
| --- | --- | --- | --- | --- | --- | --- | --- | --- | --- | --- |
| 0.2 | -77.62 | 11.03 | 10.00 | 59.54 | 1.73 | 0.93 | 2.141 | 4.842 | 9.82 | 48.1 |
| 0.3 | -35.08 | 10.93 | 9.69 | 25.00 | 1.60 | 1.04 | 1.670 | 2.759 | 8.39 | 46.3 |
| 0.4 | -16.00 | 10.87 | 9.58 | 14.19 | 1.44 | 1.05 | 1.903 | 1.462 | 5.93 | 43.2 |
| 0.5 | -6.65 | 10.97 | 9.58 | 11.23 | 1.46 | 1.17 | 2.364 | 0.977 | 4.95 | 38.3 |
| 0.6 | -2.90 | 10.95 | 9.54 | 10.09 | 1.65 | 1.34 | 2.566 | 0.850 | 5.17 | 34.9 |
| 0.7 | -1.34 | 10.82 | 9.49 | 8.40 | 1.76 | 1.49 | 2.622 | 0.741 | 5.25 | 32.8 |
| 0.8 | 0.19 | 10.76 | 9.50 | 6.45 | 1.73 | 1.69 | 2.682 | 0.613 | 4.97 | 29.9 |
| 0.9 | 1.94 | 10.83 | 9.44 | 5.18 | 1.72 | 2.01 | 2.773 | 0.535 | 4.88 | 27.0 |
| 1.0 | 3.32 | 10.95 | 9.15 | 4.70 | 1.77 | 2.33 | 2.841 | 0.516 | 5.23 | 26.0 |
| 1.1 | 4.10 | 11.14 | 8.69 | 4.46 | 1.81 | 2.38 | 2.869 | 0.503 | 5.60 | 25.6 |
| 1.2 | 4.63 | 11.53 | 8.40 | 4.08 | 1.94 | 2.11 | 2.899 | 0.468 | 5.69 | 25.4 |
| 1.3 | 5.24 | 11.99 | 8.43 | 3.69 | 2.44 | 1.77 | 2.958 | 0.445 | 5.86 | 25.5 |
| 1.4 | 5.90 | 12.11 | 8.70 | 3.48 | 3.27 | 1.57 | 3.019 | 0.459 | 6.52 | 26.1 |
| 1.5 | 6.47 | 11.74 | 9.06 | 3.46 | 4.00 | 1.61 | 3.055 | 0.494 | 7.52 | 26.7 |
| 1.6 | 6.91 | 11.19 | 9.34 | 3.52 | 4.31 | 1.83 | 3.069 | 0.525 | 8.51 | 27.0 |
| 1.7 | 7.30 | 10.77 | 9.47 | 3.58 | 4.27 | 2.08 | 3.078 | 0.538 | 9.27 | 27.2 |
| 1.8 | 7.74 | 10.67 | 9.57 | 3.70 | 4.04 | 2.25 | 3.101 | 0.537 | 9.79 | 27.5 |
| 1.9 | 8.20 | 10.93 | 9.77 | 4.01 | 3.87 | 2.38 | 3.150 | 0.543 | 10.45 | 28.1 |
| 2.0 | 8.46 | 11.44 | 10.09 | 4.53 | 3.98 | 2.61 | 3.214 | 0.576 | 11.68 | 29.0 |
| 2.1 | 8.45 | 12.02 | 10.44 | 5.02 | 4.49 | 3.05 | 3.273 | 0.639 | 13.60 | 30.0 |
| 2.2 | 8.35 | 12.41 | 10.65 | 5.33 | 5.40 | 3.68 | 3.316 | 0.724 | 16.14 | 30.8 |
| 2.3 | 8.36 | 12.34 | 10.67 | 5.57 | 6.51 | 4.37 | 3.336 | 0.822 | 19.16 | 31.4 |
| 2.4 | 8.41 | 11.82 | 10.52 | 5.95 | 7.47 | 5.07 | 3.332 | 0.925 | 22.49 | 32.0 |
| 2.5 | 8.26 | 11.13 | 10.18 | 6.49 | 8.04 | 5.73 | 3.302 | 1.023 | 25.91 | 32.4 |
| 2.6 | 7.81 | 10.56 | 9.65 | 6.88 | 8.33 | 6.20 | 3.248 | 1.099 | 28.95 | 32.5 |
| 2.7 | 7.34 | 10.19 | 9.16 | 6.89 | 8.57 | 6.38 | 3.193 | 1.140 | 31.21 | 32.3 |
| 2.8 | 7.19 | 9.94 | 8.89 | 6.70 | 8.95 | 6.44 | 3.166 | 1.163 | 33.00 | 32.2 |
| 2.9 | 7.38 | 9.59 | 8.82 | 6.67 | 9.50 | 6.62 | 3.168 | 1.199 | 35.25 | 32.5 |
| 3.0 | 7.61 | 9.00 | 8.75 | 7.00 | 10.11 | 7.01 | 3.171 | 1.267 | 38.54 | 33.2 |
| 3.1 | 7.60 | 8.15 | 8.52 | 7.53 | 10.55 | 7.57 | 3.151 | 1.356 | 42.61 | 33.9 |
| 3.2 | 7.40 | 7.22 | 8.01 | 7.99 | 10.66 | 8.13 | 3.101 | 1.439 | 46.68 | 34.3 |
| 3.3 | 7.21 | 6.43 | 7.27 | 8.39 | 10.50 | 8.47 | 3.037 | 1.501 | 50.21 | 34.5 |
| 3.4 | 7.04 | 5.88 | 6.52 | 8.88 | 10.25 | 8.49 | 2.978 | 1.546 | 53.26 | 34.6 |
| 3.5 | 6.75 | 5.49 | 5.96 | 9.58 | 10.04 | 8.28 | 2.930 | 1.587 | 56.28 | 34.8 |
| 3.6 | 6.10 | 5.19 | 5.67 | 10.38 | 9.93 | 8.03 | 2.887 | 1.637 | 59.72 | 35.0 |
| 3.7 | 4.99 | 4.87 | 5.56 | 10.97 | 9.93 | 7.93 | 2.832 | 1.697 | 63.63 | 35.4 |
| 3.8 | 3.69 | 4.46 | 5.44 | 11.04 | 9.93 | 8.05 | 2.758 | 1.753 | 67.53 | 35.9 |
| 3.9 | 2.56 | 4.01 | 5.16 | 10.63 | 9.85 | 8.21 | 2.669 | 1.792 | 70.82 | 36.1 |
| 4.0 | 1.75 | 3.61 | 4.84 | 9.97 | 9.68 | 8.28 | 2.579 | 1.805 | 73.16 | 36.1 |
| 4.1 | 1.29 | 3.27 | 4.59 | 9.22 | 9.48 | 8.36 | 2.508 | 1.799 | 74.76 | 35.8 |
| 4.2 | 1.17 | 3.01 | 4.30 | 8.61 | 9.28 | 8.58 | 2.458 | 1.794 | 76.39 | 35.6 |
| 4.3 | 1.15 | 2.83 | 3.77 | 8.29 | 9.10 | 8.81 | 2.417 | 1.806 | 78.70 | 35.6 |
| 4.4 | 1.00 | 2.71 | 3.08 | 8.13 | 9.01 | 8.82 | 2.367 | 1.827 | 81.49 | 35.7 |
| 4.5 | 0.77 | 2.58 | 2.44 | 7.91 | 9.04 | 8.58 | 2.308 | 1.843 | 84.08 | 35.8 |
| 4.6 | 0.58 | 2.35 | 1.93 | 7.69 | 9.17 | 8.17 | 2.250 | 1.854 | 86.45 | 35.9 |
| 4.7 | 0.34 | 1.97 | 1.64 | 7.52 | 9.31 | 7.67 | 2.190 | 1.865 | 88.85 | 36.0 |
| 4.8 | 0.01 | 1.46 | 1.59 | 7.24 | 9.39 | 7.23 | 2.126 | 1.871 | 91.02 | 36.0 |
| 4.9 | -0.21 | 0.82 | 1.65 | 6.83 | 9.33 | 7.01 | 2.063 | 1.872 | 92.95 | 36.0 |
| 5.0 | -0.31 | 0.13 | 1.65 | 6.44 | 9.02 | 6.96 | 1.998 | 1.871 | 94.81 | 36.1 |
| 5.1 | -0.36 | -0.41 | 1.51 | 6.08 | 8.45 | 6.99 | 1.926 | 1.862 | 96.23 | 36.1 |
| 5.2 | -0.36 | -0.65 | 1.23 | 5.71 | 7.78 | 6.94 | 1.855 | 1.835 | 96.72 | 35.7 |
| 5.3 | -0.25 | -0.64 | 0.96 | 5.39 | 7.24 | 6.72 | 1.799 | 1.792 | 96.28 | 35.0 |
| 5.4 | -0.07 | -0.56 | 0.84 | 5.17 | 6.90 | 6.46 | 1.768 | 1.747 | 95.63 | 34.0 |
| 5.5 | 0.10 | -0.52 | 0.80 | 5.09 | 6.67 | 6.33 | 1.755 | 1.718 | 95.78 | 33.4 |
| 5.6 | 0.19 | -0.52 | 0.66 | 5.10 | 6.47 | 6.28 | 1.742 | 1.709 | 97.01 | 33.2 |
| 5.7 | 0.20 | -0.53 | 0.43 | 5.13 | 6.32 | 6.16 | 1.719 | 1.708 | 98.68 | 33.3 |
| 5.8 | 0.16 | -0.58 | 0.24 | 5.21 | 6.21 | 5.93 | 1.692 | 1.709 | 100.47 | 33.4 |
| 5.9 | -0.03 | -0.70 | 0.14 | 5.30 | 6.07 | 5.69 | 1.657 | 1.716 | 102.60 | 33.7 |
| 6.0 | -0.38 | -0.81 | 0.08 | 5.22 | 5.88 | 5.50 | 1.609 | 1.720 | 104.58 | 34.1 |
| 6.1 | -0.66 | -0.87 | 0.02 | 4.91 | 5.68 | 5.34 | 1.554 | 1.709 | 105.64 | 34.2 |
| 6.2 | -0.75 | -0.93 | -0.07 | 4.53 | 5.54 | 5.20 | 1.507 | 1.689 | 106.14 | 34.1 |
| 6.3 | -0.72 | -1.06 | -0.19 | 4.22 | 5.40 | 5.04 | 1.462 | 1.671 | 106.70 | 34.0 |
| 6.4 | -0.63 | -1.22 | -0.33 | 3.95 | 5.18 | 4.80 | 1.410 | 1.647 | 106.82 | 33.7 |
| 6.5 | -0.48 | -1.32 | -0.37 | 3.75 | 4.88 | 4.48 | 1.361 | 1.605 | 105.73 | 33.1 |
| 6.6 | -0.33 | -1.32 | -0.28 | 3.64 | 4.58 | 4.19 | 1.331 | 1.554 | 103.98 | 32.1 |
| 6.7 | -0.23 | -1.29 | -0.13 | 3.59 | 4.33 | 4.02 | 1.317 | 1.511 | 102.64 | 31.1 |
| 6.8 | -0.18 | -1.25 | -0.01 | 3.56 | 4.11 | 3.94 | 1.307 | 1.479 | 101.96 | 30.5 |
| 6.9 | -0.16 | -1.19 | 0.05 | 3.51 | 3.89 | 3.90 | 1.296 | 1.454 | 101.67 | 30.0 |
| 7.0 | -0.14 | -1.14 | 0.05 | 3.43 | 3.69 | 3.87 | 1.280 | 1.430 | 101.48 | 29.6 |
| 7.1 | -0.08 | -1.07 | 0.02 | 3.35 | 3.49 | 3.78 | 1.262 | 1.403 | 100.96 | 29.1 |
| 7.2 | -0.01 | -0.97 | 0.03 | 3.30 | 3.27 | 3.66 | 1.246 | 1.368 | 99.86 | 28.3 |
| 7.3 | 0.06 | -0.82 | 0.07 | 3.31 | 3.07 | 3.55 | 1.242 | 1.331 | 98.49 | 27.3 |
| 7.4 | 0.08 | -0.62 | 0.14 | 3.36 | 2.92 | 3.47 | 1.249 | 1.301 | 97.61 | 26.4 |
| 7.5 | 0.01 | -0.40 | 0.19 | 3.40 | 2.86 | 3.42 | 1.257 | 1.283 | 97.52 | 25.7 |
| 7.6 | -0.09 | -0.22 | 0.23 | 3.36 | 2.85 | 3.38 | 1.260 | 1.269 | 97.77 | 25.1 |
| 7.7 | -0.15 | -0.06 | 0.26 | 3.27 | 2.87 | 3.36 | 1.262 | 1.256 | 97.99 | 24.7 |
| 7.8 | -0.19 | 0.09 | 0.27 | 3.19 | 2.92 | 3.34 | 1.267 | 1.244 | 98.37 | 24.3 |
| 7.9 | -0.23 | 0.22 | 0.26 | 3.10 | 3.05 | 3.32 | 1.273 | 1.240 | 99.28 | 24.1 |
| 8.0 | -0.25 | 0.25 | 0.24 | 2.98 | 3.24 | 3.28 | 1.274 | 1.243 | 100.77 | 24.3 |
| 8.1 | -0.25 | 0.14 | 0.23 | 2.87 | 3.41 | 3.22 | 1.267 | 1.250 | 102.61 | 24.5 |
| 8.2 | -0.23 | -0.06 | 0.23 | 2.77 | 3.47 | 3.14 | 1.247 | 1.254 | 104.23 | 24.8 |
| 8.3 | -0.20 | -0.26 | 0.27 | 2.67 | 3.39 | 3.07 | 1.220 | 1.246 | 104.85 | 24.8 |
| 8.4 | -0.17 | -0.37 | 0.32 | 2.57 | 3.21 | 3.03 | 1.197 | 1.226 | 104.39 | 24.5 |
| 8.5 | -0.10 | -0.38 | 0.35 | 2.46 | 3.03 | 3.03 | 1.183 | 1.201 | 103.46 | 24.0 |
| 8.6 | 0.00 | -0.33 | 0.33 | 2.36 | 2.89 | 3.01 | 1.173 | 1.174 | 102.30 | 23.2 |
| 8.7 | 0.13 | -0.25 | 0.31 | 2.32 | 2.77 | 2.93 | 1.170 | 1.142 | 100.66 | 22.3 |
| 8.8 | 0.26 | -0.14 | 0.38 | 2.33 | 2.70 | 2.82 | 1.181 | 1.109 | 98.88 | 21.2 |
| 8.9 | 0.35 | -0.03 | 0.49 | 2.39 | 2.69 | 2.78 | 1.205 | 1.087 | 98.01 | 20.3 |
| 9.0 | 0.39 | 0.04 | 0.60 | 2.46 | 2.71 | 2.80 | 1.229 | 1.081 | 98.57 | 20.0 |
| 9.1 | 0.39 | 0.07 | 0.67 | 2.51 | 2.73 | 2.85 | 1.245 | 1.082 | 99.82 | 20.0 |
| 9.2 | 0.39 | 0.10 | 0.72 | 2.52 | 2.71 | 2.89 | 1.253 | 1.081 | 100.77 | 19.9 |
| 9.3 | 0.41 | 0.17 | 0.77 | 2.53 | 2.68 | 2.93 | 1.265 | 1.072 | 101.06 | 19.6 |
| 9.4 | 0.46 | 0.29 | 0.85 | 2.56 | 2.69 | 2.98 | 1.291 | 1.063 | 101.27 | 19.2 |
| 9.5 | 0.51 | 0.43 | 0.96 | 2.64 | 2.80 | 3.08 | 1.331 | 1.068 | 102.80 | 19.1 |
| 9.6 | 0.50 | 0.51 | 1.04 | 2.77 | 2.99 | 3.28 | 1.373 | 1.097 | 106.73 | 19.8 |
| 9.7 | 0.43 | 0.48 | 1.03 | 2.89 | 3.23 | 3.54 | 1.403 | 1.148 | 112.90 | 21.0 |
| 9.8 | 0.30 | 0.35 | 0.91 | 2.99 | 3.45 | 3.81 | 1.410 | 1.212 | 120.36 | 22.7 |
| 9.9 | 0.12 | 0.14 | 0.70 | 3.02 | 3.61 | 4.04 | 1.394 | 1.275 | 127.92 | 24.4 |
| 10.0 | -0.04 | -0.11 | 0.42 | 2.98 | 3.67 | 4.19 | 1.361 | 1.328 | 134.60 | 26.0 |
| 10.1 | -0.16 | -0.34 | 0.11 | 2.91 | 3.67 | 4.28 | 1.321 | 1.369 | 140.19 | 27.3 |
| 10.2 | -0.26 | -0.55 | -0.22 | 2.83 | 3.64 | 4.31 | 1.278 | 1.405 | 145.28 | 28.6 |
| 10.5 | -0.46 | -1.33 | -1.29 | 2.51 | 3.39 | 3.84 | 1.091 | 1.489 | 158.41 | 33.4 |
| 11.0 | -0.48 | -1.44 | -1.38 | 2.03 | 1.91 | 2.33 | 0.795 | 1.315 | 146.65 | 35.8 |
| 11.5 | -0.18 | -0.88 | -0.81 | 1.65 | 1.40 | 1.71 | 0.736 | 1.079 | 125.77 | 30.0 |
| 12.0 | 0.10 | -0.38 | -0.50 | 1.91 | 1.51 | 1.92 | 0.878 | 1.014 | 123.29 | 23.4 |
| 12.5 | -0.29 | -0.54 | -0.75 | 2.34 | 1.62 | 1.83 | 0.858 | 1.124 | 142.42 | 27.8 |
| 13.0 | -0.86 | -0.76 | -0.81 | 1.63 | 1.42 | 1.39 | 0.662 | 1.117 | 147.22 | 34.0 |
| 13.5 | -0.63 | -0.66 | -0.70 | 1.10 | 0.93 | 1.07 | 0.531 | 0.974 | 133.26 | 35.6 |
| 14.0 | -0.35 | -0.41 | -0.44 | 0.97 | 0.82 | 0.91 | 0.542 | 0.834 | 118.32 | 29.6 |
| 14.5 | -0.27 | -0.26 | -0.34 | 0.89 | 0.74 | 0.81 | 0.535 | 0.760 | 111.66 | 27.1 |
| 15.0 | -0.16 | -0.18 | -0.22 | 0.80 | 0.67 | 0.76 | 0.539 | 0.689 | 104.77 | 24.3 |
| 15.5 | -0.04 | -0.05 | -0.15 | 0.76 | 0.61 | 0.69 | 0.554 | 0.621 | 97.56 | 21.0 |
| 16.0 | -0.01 | 0.04 | -0.07 | 0.70 | 0.60 | 0.62 | 0.561 | 0.571 | 92.63 | 18.9 |
| 16.5 | 0.07 | 0.10 | 0.03 | 0.66 | 0.58 | 0.59 | 0.581 | 0.522 | 87.33 | 16.2 |
| 17.0 | 0.11 | 0.15 | 0.06 | 0.64 | 0.58 | 0.56 | 0.596 | 0.496 | 85.49 | 14.8 |
| 17.5 | 0.16 | 0.18 | 0.12 | 0.62 | 0.56 | 0.51 | 0.609 | 0.465 | 82.45 | 13.2 |
| 18.0 | 0.17 | 0.19 | 0.17 | 0.59 | 0.56 | 0.48 | 0.610 | 0.444 | 81.02 | 12.5 |
| 18.5 | 0.19 | 0.19 | 0.23 | 0.56 | 0.50 | 0.46 | 0.611 | 0.414 | 77.71 | 11.7 |
| 19.0 | 0.18 | 0.24 | 0.25 | 0.51 | 0.46 | 0.44 | 0.610 | 0.385 | 74.14 | 11.0 |
| 19.5 | 0.22 | 0.27 | 0.28 | 0.45 | 0.42 | 0.42 | 0.616 | 0.347 | 68.64 | 9.8 |
| 20.0 | 0.27 | 0.30 | 0.32 | 0.41 | 0.41 | 0.40 | 0.633 | 0.322 | 65.29 | 8.6 |
| 20.5 | 0.29 | 0.33 | 0.34 | 0.39 | 0.38 | 0.39 | 0.641 | 0.301 | 62.57 | 7.9 |
| 21.0 | 0.34 | 0.35 | 0.36 | 0.36 | 0.36 | 0.36 | 0.655 | 0.276 | 58.66 | 6.9 |
| 21.5 | 0.37 | 0.39 | 0.39 | 0.35 | 0.35 | 0.35 | 0.672 | 0.261 | 56.88 | 6.1 |
| 22.0 | 0.39 | 0.40 | 0.40 | 0.35 | 0.35 | 0.33 | 0.679 | 0.253 | 56.31 | 5.8 |
| 22.5 | 0.39 | 0.41 | 0.43 | 0.33 | 0.34 | 0.31 | 0.681 | 0.240 | 54.68 | 5.5 |

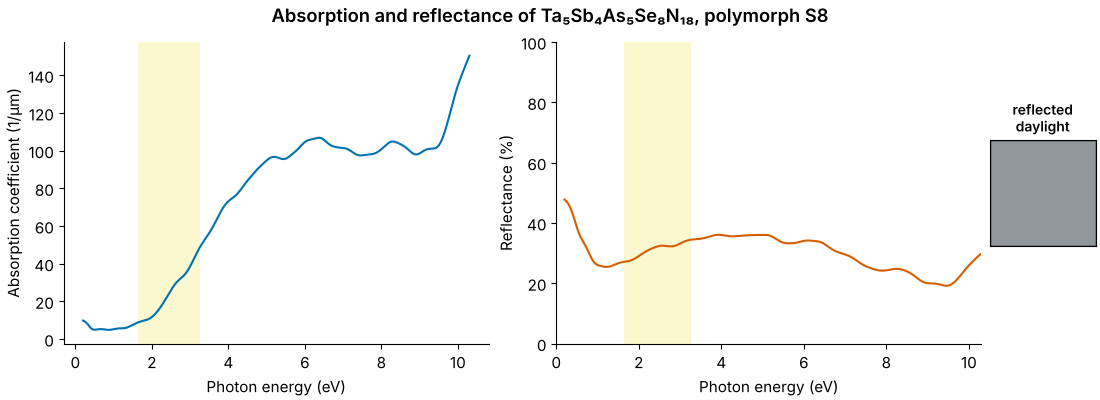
The absorption coefficient of the mean permittivity (left), and the reflectance face on as a mean over polarisations, smoothed by 0.05 eV (middle). Yellow marks the visible range. The square is the colour of reflected daylight.

Reflected daylight has the CIELAB coordinates L* 62, a* -2, b* -2, which is grey.

These are the most prominent peaks of the mean ε₂ between bands below 10 eV, after smoothing by 0.1 eV.

| Energy (eV) | ε₂ |
| --- | --- |
| 3.78 | 9.59 |

#### Energy loss and films

A fast electron loses energy in proportion to −Im(1/ε), which peaks at a plasmon, where ε₁ passes through zero. A peak at which ε₁ stays far from zero comes from transitions between bands, and the main plasmon can lie above the range shown. Local fields, which are left out, move such peaks.

A free-standing film of thickness d passes the share |(1 − r²) e^(iδ) / (1 − r² e^(2iδ))|² of the light, with r = (√ε − 1)/(√ε + 1) and δ = 2π √ε d/λ. The table gives it in %, for the mean permittivity.

| Wavelength (nm) | 5 nm | 20 nm | 50 nm |
| --- | --- | --- | --- |
| 193 | 52.1 | 11.4 | 0.5 |
| 248 | 45.9 | 10.4 | 0.7 |
| 355 | 49.3 | 14.7 | 3.5 |
| 405 | 54.9 | 18.2 | 7.0 |
| 486 | 63.6 | 23.8 | 12.4 |
| 589 | 77.1 | 35.7 | 20.2 |
| 656 | 82.6 | 43.7 | 23.4 |
| 1064 | 91.4 | 66.1 | 37.3 |
| 1550 | 93.4 | 74.9 | 49.1 |
| 2500 | 94.4 | 79.8 | 58.7 |

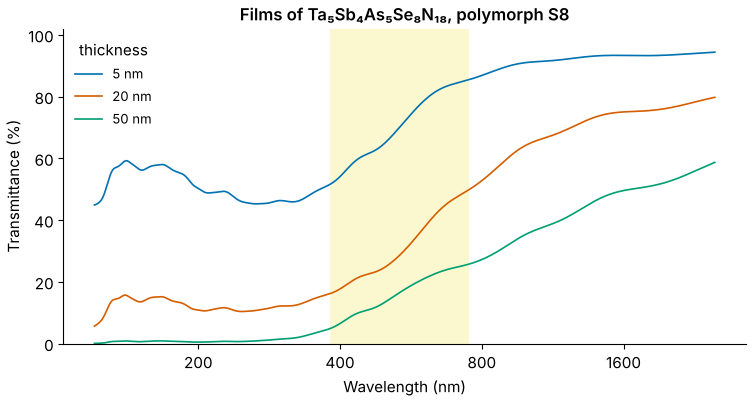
The transmittance of free-standing films of fine grains. Yellow marks the visible range.

#### Error bars

Each value was found again on each mesh alone. Its error bar is their standard deviation. The meshes are close to each other, and all have the same count along a₂ and a₃, so that covers only part of the sampling's error, and not the smearing, the functional or the assumed damping.

|  | Value | 5×2×2 | 6×2×2 | 7×2×2 | ± |
| --- | --- | --- | --- | --- | --- |
| Plasma edge along x, where ε₁ first rises through zero (eV) | 0.79 | 0.51 | 0.97 | 0.49 | 0.27 |
| Plasma energy of the free electrons, as a root mean square (eV) | 1.26 | 1.06 | 1.60 | 1.03 | 0.32 |
| Greatest principal plasma energy (eV) | 2.17 | 1.82 | 2.76 | 1.78 | 0.55 |
| Reflectance at 193 nm (%) | 33.6 | 33.9 | 33.8 | 33.3 | 0.3 |
| Reflectance at 450 nm (%) | 32.2 | 31.9 | 32.3 | 32.5 | 0.3 |
| Reflectance at 589 nm (%) | 30.0 | 30.8 | 29.3 | 29.8 | 0.8 |
| Reflectance at 1550 nm (%) | 29.9 | 26.3 | 37.4 | 29.8 | 5.7 |

#### Limits

The filling is smeared by 0.2 eV, which lowers the plasma energy of a band not much wider than that. The error bars don't cover it.

Along an axis with only two k-points symmetry can cancel the velocity, so VASP's plasma energy along it is probably too low, and a value near zero isn't a result.

The plasma energy isn't converged with the k-mesh, and so neither is the infrared.

n, k, α, the loss function and the films use the plain mean of ε, which is rough wherever ε₁ has unlike signs along the axes.



Further known sources of error: the limited number of empty bands.

## Ion migration in Ta5Sb4As5Se8N18, polymorph S8

Barriers to a vacancy's hops by the climbing-image nudged elastic band, in a learned interatomic potential that is given the cell's charge. It asks whether any ion moves easily enough to conduct. Only single vacancies are followed. Interstitials, the cost of making a vacancy, its trapping by dopants, grain boundaries and electronic conduction are left out, and the nuclei are classical. In the r²SCAN+rVV10 relaxation this structure had no gap, though a hybrid functional may open one. In a true metal the charges are only nominal, and a real vacancy would be screened. No run with vacancies was made. No barrier was checked in DFT.

### The cell

The hops below are between the numbered atoms of the cell as the potential relaxed it.

Relaxed again in the learned potential, the cell has 40 atoms, with a = 3.548, b = 11.586 and c = 21.881 Å, α = 94.6°, β = 93.4° and γ = 98.7°. Its volume is 22.096 Å³ per atom, 0.7% more than in r²SCAN+rVV10. This is the smallest cell with its shortest edges, and all directions below refer to it.

(This table is printed above, under “Molecular dynamics of Ta5Sb4As5Se8N18, polymorph S8”.)

### Hops of an Se vacancy

Taking out one Se ion leaves a cell of charge +2, by the nominal charges, and that was given to the potential. The box was 4×1×1 cells, with 160 sites and a width of 11.4 Å. All energies are differences at one charge. In P1 the cell's 8 Se sites are of 8 kinds, with 52 distinct hops of up to 6.5 Å. The shortest, and any others needed to join the sites, were calculated, 24 in all. A longer hop, or a way through another element's sites, can be easier, so the barriers below are upper bounds in that respect.

For each hop both ends were relaxed, and a band of seven images between them was relaxed with its highest image climbing to the saddle, until no nudged force was over 0.03 eV/Å. Each band follows, with the moving ion's fractional coordinates. Energies are measured from the lowest point of all the bands, which is the vacancy's lowest form and can lie between two sites. A band can settle on a ridge or fail to converge, so those that failed, and those within 0.25 eV of the highest crossing, were tried twice more from other starts. The lowest is kept.

Hop 1 takes the ion from the site of atom 30 in cell [0 0 0] to that of atom 27. At the highest image its neighbours are Ta at 2.46, Ta at 2.64, Se at 3.03, N at 3.04, Se at 3.21, N at 3.41 Å.

| Path (Å) | x | y | z | Energy (eV) |
| --- | --- | --- | --- | --- |
| 0.00 | 0.545 | 0.804 | 0.760 | 0.900 |
| 0.82 | 0.550 | 0.836 | 0.764 | 0.995 |
| 1.61 | 0.546 | 0.876 | 0.757 | 1.012 |
| 2.39 | 0.549 | 0.871 | 0.759 | 0.976 |
| 3.17 | 0.480 | 0.884 | 0.738 | 1.305 |
| 3.95 | 0.348 | 0.908 | 0.719 | 1.704 |
| 4.43 | 0.266 | 0.928 | 0.711 | 1.546 |
| 4.92 | 0.187 | 0.947 | 0.706 | 1.297 |
| 5.41 | 0.145 | 0.960 | 0.703 | 1.237 |

Hop 2 takes the ion from the site of atom 30 in cell [−1 0 0] to that of atom 27. At the highest image its neighbours are Ta at 2.46, Ta at 2.65, Se at 3.04, N at 3.04, Se at 3.20, N at 3.49 Å.

| Path (Å) | x | y | z | Energy (eV) |
| --- | --- | --- | --- | --- |
| 0.00 | -0.422 | 0.803 | 0.761 | 0.898 |
| 0.70 | -0.403 | 0.822 | 0.765 | 0.958 |
| 1.40 | -0.374 | 0.859 | 0.762 | 0.942 |
| 2.08 | -0.346 | 0.874 | 0.753 | 0.961 |
| 2.75 | -0.265 | 0.886 | 0.734 | 1.384 |
| 3.40 | -0.145 | 0.907 | 0.719 | 1.692 |
| 3.90 | -0.046 | 0.928 | 0.711 | 1.532 |
| 4.40 | 0.050 | 0.948 | 0.706 | 1.296 |
| 4.91 | 0.095 | 0.960 | 0.703 | 1.249 |

Hop 5 takes the ion from the site of atom 29 in cell [0 0 0] to that of atom 26. At the highest image its neighbours are Se at 2.46, Ta at 2.64, Ta at 3.10, N at 3.13, Se at 3.41, Sb at 3.46 Å.

| Path (Å) | x | y | z | Energy (eV) |
| --- | --- | --- | --- | --- |
| 0.00 | 0.831 | 0.228 | 0.927 | 0.583 |
| 0.71 | 0.833 | 0.252 | 0.929 | 0.782 |
| 1.41 | 0.838 | 0.308 | 0.933 | 1.640 |
| 2.10 | 0.794 | 0.357 | 0.938 | 1.833 |
| 2.94 | 0.690 | 0.376 | 0.943 | 1.757 |
| 3.77 | 0.669 | 0.407 | 0.940 | 1.785 |
| 4.62 | 0.637 | 0.460 | 0.926 | 1.725 |
| 5.48 | 0.510 | 0.473 | 0.921 | 1.723 |
| 6.35 | 0.469 | 0.478 | 0.921 | 1.646 |

Hop 6 takes the ion from the site of atom 29 in cell [−1 0 0] to that of atom 26. At the highest image its neighbours are Se at 2.45, Ta at 2.64, Ta at 3.09, N at 3.12, Se at 3.39, Sb at 3.52 Å.

| Path (Å) | x | y | z | Energy (eV) |
| --- | --- | --- | --- | --- |
| 0.00 | -0.161 | 0.226 | 0.928 | 0.585 |
| 0.76 | -0.143 | 0.240 | 0.929 | 0.694 |
| 1.51 | -0.086 | 0.297 | 0.933 | 1.538 |
| 2.27 | 0.011 | 0.354 | 0.938 | 1.843 |
| 2.97 | 0.137 | 0.374 | 0.943 | 1.787 |
| 3.69 | 0.183 | 0.402 | 0.941 | 1.801 |
| 4.42 | 0.244 | 0.450 | 0.929 | 1.778 |
| 5.15 | 0.351 | 0.470 | 0.922 | 1.822 |
| 5.87 | 0.448 | 0.478 | 0.920 | 1.646 |

Hop 7 takes the ion from the site of atom 26 in cell [−1 0 0] to that of atom 26. At the highest image its neighbours are Ta at 2.80, Ta at 2.84, Se at 2.85, N at 3.01, N at 3.03, N at 3.17 Å. The tries that converged had saddles at 1.114, 1.113 and 1.118 eV.

| Path (Å) | x | y | z | Energy (eV) |
| --- | --- | --- | --- | --- |
| 0.00 | -0.462 | 0.485 | 0.921 | 0.584 |
| 0.58 | -0.400 | 0.483 | 0.919 | 0.629 |
| 1.17 | -0.299 | 0.480 | 0.916 | 0.778 |
| 1.76 | -0.174 | 0.470 | 0.913 | 1.017 |
| 2.36 | -0.045 | 0.457 | 0.913 | 1.113 |
| 2.93 | 0.086 | 0.470 | 0.913 | 1.027 |
| 3.50 | 0.216 | 0.480 | 0.916 | 0.791 |
| 4.08 | 0.325 | 0.483 | 0.919 | 0.634 |
| 4.67 | 0.394 | 0.484 | 0.921 | 0.584 |

Hop 8 takes the ion from the site of atom 24 in cell [−1 0 0] to that of atom 24. At the highest image its neighbours are Ta at 2.44, Sb at 2.80, N at 3.39, Sb at 3.41, N at 3.45, N at 3.54 Å. The tries that converged had saddles at 1.074 and 1.072 eV.

| Path (Å) | x | y | z | Energy (eV) |
| --- | --- | --- | --- | --- |
| 0.00 | -0.640 | 0.439 | 0.649 | 0.802 |
| 0.66 | -0.607 | 0.438 | 0.647 | 0.829 |
| 1.30 | -0.479 | 0.433 | 0.638 | 1.006 |
| 1.94 | -0.337 | 0.425 | 0.630 | 1.072 |
| 2.58 | -0.292 | 0.422 | 0.629 | 1.072 |
| 3.37 | -0.109 | 0.419 | 0.628 | 1.072 |
| 4.15 | 0.083 | 0.430 | 0.635 | 1.043 |
| 4.92 | 0.264 | 0.439 | 0.646 | 0.845 |
| 5.71 | 0.319 | 0.441 | 0.649 | 0.800 |

Hop 11 takes the ion from the site of atom 28 in cell [−1 0 0] to that of atom 28. At the highest image its neighbours are Ta at 2.64, Sb at 2.74, As at 3.23, N at 3.31, Se at 3.33, Se at 3.34 Å.

| Path (Å) | x | y | z | Energy (eV) |
| --- | --- | --- | --- | --- |
| 0.00 | -0.915 | 0.756 | 0.895 | 1.110 |
| 0.99 | -0.915 | 0.753 | 0.897 | 1.107 |
| 1.97 | -0.850 | 0.748 | 0.905 | 1.274 |
| 2.93 | -0.679 | 0.738 | 0.927 | 1.800 |
| 3.89 | -0.500 | 0.738 | 0.933 | 1.830 |
| 4.84 | -0.266 | 0.737 | 0.933 | 1.820 |
| 5.80 | -0.114 | 0.738 | 0.924 | 1.845 |
| 6.76 | 0.033 | 0.751 | 0.903 | 1.312 |
| 7.72 | 0.090 | 0.756 | 0.895 | 1.107 |

Hop 12 takes the ion from the site of atom 29 in cell [−1 0 0] to that of atom 29. At the highest image its neighbours are As at 2.55, Ta at 2.60, As at 2.70, N at 2.92, As at 3.08, Se at 3.34 Å.

| Path (Å) | x | y | z | Energy (eV) |
| --- | --- | --- | --- | --- |
| 0.00 | -0.152 | 0.225 | 0.928 | 1.725 |
| 0.74 | -0.134 | 0.226 | 0.929 | 1.674 |
| 1.46 | -0.015 | 0.224 | 0.935 | 2.103 |
| 2.18 | 0.138 | 0.214 | 0.941 | 2.766 |
| 2.89 | 0.301 | 0.195 | 0.940 | 3.100 |
| 3.52 | 0.467 | 0.208 | 0.941 | 2.912 |
| 4.15 | 0.622 | 0.219 | 0.938 | 2.303 |
| 4.79 | 0.763 | 0.225 | 0.931 | 1.756 |
| 5.44 | 0.820 | 0.225 | 0.928 | 1.645 |

Hop 14 takes the ion from the site of atom 31 in cell [−1 0 0] to that of atom 31. At the highest image its neighbours are As at 2.50, As at 2.54, Sb at 3.06, Sb at 3.28, As at 3.39, Sb at 3.56 Å.

| Path (Å) | x | y | z | Energy (eV) |
| --- | --- | --- | --- | --- |
| 0.00 | -0.238 | 0.793 | 0.131 | 0.111 |
| 0.88 | -0.189 | 0.792 | 0.129 | 0.000 |
| 1.77 | -0.160 | 0.784 | 0.133 | 0.119 |
| 2.65 | -0.097 | 0.773 | 0.133 | 0.643 |
| 3.53 | 0.055 | 0.758 | 0.136 | 0.891 |
| 4.41 | 0.194 | 0.756 | 0.134 | 0.944 |
| 5.45 | 0.406 | 0.774 | 0.130 | 0.778 |
| 6.50 | 0.524 | 0.789 | 0.134 | 0.183 |
| 7.56 | 0.612 | 0.799 | 0.135 | 0.018 |

Hop 17 takes the ion from the site of atom 30 in cell [0 0 0] to that of atom 24. At the highest image its neighbours are N at 2.47, Ta at 2.58, Ta at 3.03, N at 3.09, N at 3.16, N at 3.38 Å.

| Path (Å) | x | y | z | Energy (eV) |
| --- | --- | --- | --- | --- |
| 0.00 | 0.552 | 0.798 | 0.761 | 0.797 |
| 1.24 | 0.551 | 0.795 | 0.760 | 0.834 |
| 2.47 | 0.601 | 0.750 | 0.734 | 2.414 |
| 3.68 | 0.638 | 0.664 | 0.709 | 3.779 |
| 4.59 | 0.503 | 0.602 | 0.695 | 3.392 |
| 5.50 | 0.430 | 0.544 | 0.674 | 2.775 |
| 6.40 | 0.372 | 0.478 | 0.658 | 1.731 |
| 7.31 | 0.337 | 0.432 | 0.650 | 1.279 |
| 8.21 | 0.330 | 0.424 | 0.648 | 1.261 |

Hop 18 takes the ion from the site of atom 31 in cell [0 −1 0] to that of atom 25. At the highest image its neighbours are As at 2.66, Sb at 2.68, Sb at 2.69, N at 3.56, N at 3.62, Se at 3.82 Å.

| Path (Å) | x | y | z | Energy (eV) |
| --- | --- | --- | --- | --- |
| 0.00 | 0.693 | -0.210 | 0.132 | 0.625 |
| 1.26 | 0.705 | -0.199 | 0.152 | 1.513 |
| 2.51 | 0.735 | -0.170 | 0.191 | 1.575 |
| 3.77 | 0.768 | -0.150 | 0.213 | 1.347 |
| 5.04 | 0.775 | -0.103 | 0.191 | 2.097 |
| 6.31 | 0.838 | -0.009 | 0.208 | 1.454 |
| 7.58 | 0.895 | 0.097 | 0.220 | 0.978 |
| 8.87 | 0.917 | 0.183 | 0.201 | 0.339 |
| 10.16 | 0.919 | 0.230 | 0.177 | 0.066 |

Hop 23 takes the ion from the site of atom 29 in cell [0 0 −1] to that of atom 25. At the highest image its neighbours are Sb at 2.57, As at 3.10, As at 3.11, Sb at 3.25, Sb at 3.32, As at 3.72 Å.

| Path (Å) | x | y | z | Energy (eV) |
| --- | --- | --- | --- | --- |
| 0.00 | 0.831 | 0.223 | -0.072 | 0.625 |
| 1.28 | 0.851 | 0.241 | -0.058 | 1.003 |
| 2.54 | 0.904 | 0.293 | -0.007 | 2.928 |
| 3.79 | 1.009 | 0.304 | 0.030 | 2.835 |
| 5.04 | 1.035 | 0.306 | 0.057 | 2.854 |
| 6.27 | 0.935 | 0.281 | 0.099 | 2.998 |
| 7.09 | 0.928 | 0.244 | 0.124 | 2.187 |
| 7.91 | 0.933 | 0.235 | 0.156 | 1.731 |
| 8.73 | 0.929 | 0.221 | 0.178 | 1.660 |

A hop's forward barrier is its saddle less its start, and its backward one the saddle less its end. The last column is the furthest that any other atom ends from where it began, which is large when the hop rearranges its surroundings.

| Hop | Length (Å) | Start (eV) | Saddle (eV) | End (eV) | Forward (eV) | Back (eV) | Steps | Others move (Å) |
| --- | --- | --- | --- | --- | --- | --- | --- | --- |
| 1 | 3.19 | 0.900 | 1.704 | 1.237 | 0.804 | 0.467 | 256 | 0.47 |
| 2 | 3.20 | 0.898 | 1.692 | 1.249 | 0.794 | 0.442 | 266 | 0.47 |
| 3 | 3.39 | did not converge |  |  |  |  |  |  |
| 4 | 3.40 | did not converge |  |  |  |  |  |  |
| 5 | 3.46 | 0.583 | 1.833 | 1.646 | 1.249 | 0.186 | 204 | 1.13 |
| 6 | 3.46 | 0.585 | 1.843 | 1.646 | 1.258 | 0.197 | 164 | 0.92 |
| 7 | 3.55 | 0.584 | 1.113 | 0.584 | 0.530 | 0.530 | 172 | 0.94 |
| 8 | 3.55 | 0.802 | 1.072 | 0.800 | 0.270 | 0.272 | 338 | 0.63 |
| 9 | 3.55 | did not converge |  |  |  |  |  |  |
| 10 | 3.55 | did not converge |  |  |  |  |  |  |
| 11 | 3.55 | 1.110 | 1.845 | 1.107 | 0.735 | 0.738 | 319 | 0.45 |
| 12 | 3.55 | 1.725 | 3.100 | 1.645 | 1.375 | 1.455 | 214 | 0.38 |
| 13 | 3.55 | did not converge |  |  |  |  |  |  |
| 14 | 3.55 | 0.111 | 0.944 | 0.018 | 0.834 | 0.926 | 277 | 0.90 |
| 15 | 3.73 | did not converge |  |  |  |  |  |  |
| 16 | 3.74 | did not converge |  |  |  |  |  |  |
| 17 | 4.57 | 0.797 | 3.779 | 1.261 | 2.982 | 2.518 | 334 | 0.53 |
| 18 | 4.84 | 0.625 | 2.097 | 0.066 | 1.472 | 2.031 | 312 | 0.83 |
| 19 | 5.13 | did not converge |  |  |  |  |  |  |
| 20 | 5.16 | did not converge |  |  |  |  |  |  |
| 21 | 5.45 | did not converge |  |  |  |  |  |  |
| 22 | 5.45 | did not converge |  |  |  |  |  |  |
| 23 | 5.49 | 0.625 | 2.998 | 1.660 | 2.372 | 1.338 | 279 | 0.43 |
| 24 | 5.51 | did not converge |  |  |  |  |  |  |

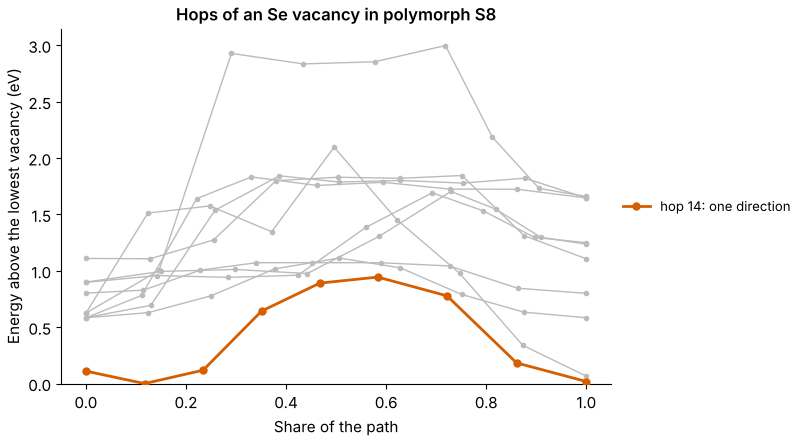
The energy along the ten lowest hops of an Se vacancy in polymorph S8, with a point for each image of the band. The coloured ones are those that first open a way across the crystal.

The ends also give a vacancy's energy on each kind of site. Where the lowest and highest differ, the vacancy can relax in more than one way.

| Atoms | Lowest end (eV) | Highest end (eV) |
| --- | --- | --- |
| 31 | 0.018 | 0.111 |
| 26 | 0.583 | 0.585 |
| 25 | 0.625 | 0.625 |
| 24 | 0.797 | 0.802 |
| 27 | 0.898 | 0.900 |
| 28 | 1.107 | 1.110 |
| 30 | 1.237 | 1.261 |
| 29 | 1.645 | 1.725 |

An easy hop may only rattle a vacancy between two sites. So the hops and their copies under the symmetry were added in order of their saddles, until they joined a site to its own image in another cell. That saddle, measured from the lowest vacancy, is the barrier to crossing the crystal.

| Crosses | Barrier (eV) | Set by hop |
| --- | --- | --- |
| along [1 0 0] | 0.944 | 14 |

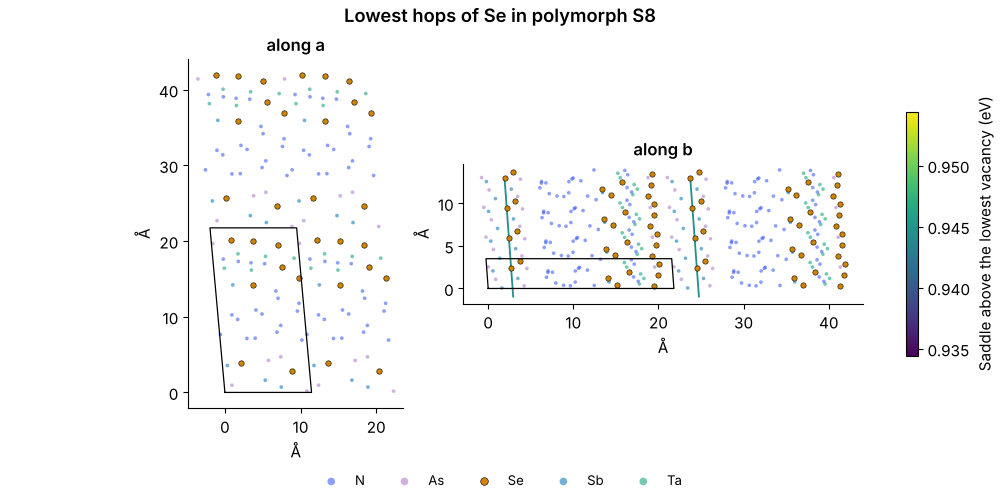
The Se sites of polymorph S8 (outlined) and the hops between them whose saddles lie at most 0.94 eV above the lowest vacancy, drawn as straight lines and coloured by that height. They cross the crystal along [1 0 0]. The black outline is the smallest cell (a, b, c = 3.55, 11.59, 21.88 Å; α, β, γ = 95°, 93°, 99°), whose axes needn't be the conventional cell's. Hops that overlap in projection may lie at different depths.

A vacancy's strain and charge reach its images, so the limiting hop was found again in 5×2×1 cells (400 sites, 17.5 Å wide). The largest of the changes in a hop's forward barrier, its backward barrier and its saddle's height above the band's lowest point is taken as the error, or 0.01 eV if it's less.

| Hop | The band's energies in the larger box (eV) | Forward and back there (eV) | In the first box (eV) |
| --- | --- | --- | --- |
| 14 | 0.000, 0.117, 0.785, 0.982, 0.966, 0.804, 0.252, 0.026, -0.022 | 0.982, 1.004 | 0.834, 0.926 |

An Se vacancy crosses the crystal along [1 0 0] over 0.94 ± 0.15 eV. The error is the change in the limiting hop's own barrier in a larger box,
  though a way in more directions may need an earlier row's hop too, and share its error. It leaves out any change in that hop's height above the lowest vacancy, and the potential's own error. The barrier in another direction isn't known, as the bands that would join the sites that way did not converge. Of the 24 bands, 12 did not converge and are left out, so an easier way may exist.

With no vacancies put in, the molecular dynamics of the perfect crystal resolved a D for Se at 1475 K. At 1475 K it was 3.0 × 10⁻⁵ cm²/s, with 30 of 64 atoms beyond 2 Å and 21 beyond 6 Å. Of the other atoms 68% went beyond 2 Å, so this may be a part of the box that slid, and not this ion's own motion.

### Hops of an N vacancy

Taking out one N ion leaves a cell of charge +3, by the nominal charges, and that was given to the potential. The box was 4×1×1 cells, with 160 sites and a width of 11.4 Å. All energies are differences at one charge. In P1 the cell's 18 N sites are of 18 kinds, with 289 distinct hops of up to 6.5 Å. The shortest, and any others needed to join the sites, were calculated, 49 in all. A longer hop, or a way through another element's sites, can be easier, so the barriers below are upper bounds in that respect.

For each hop both ends were relaxed, and a band of seven images between them was relaxed with its highest image climbing to the saddle, until no nudged force was over 0.03 eV/Å. Each band follows, with the moving ion's fractional coordinates. Energies are measured from the lowest point of all the bands, which is the vacancy's lowest form and can lie between two sites. A band can settle on a ridge or fail to converge, so those that failed, and those within 0.25 eV of the highest crossing, were tried twice more from other starts. The lowest is kept.

Hop 1 takes the ion from the site of atom 10 in cell [0 0 0] to that of atom 8. At the highest image its neighbours are N at 3.22, N at 3.36, N at 3.37, N at 3.39, N at 3.40, N at 3.53 Å.

| Path (Å) | x | y | z | Energy (eV) |
| --- | --- | --- | --- | --- |
| 0.00 | 0.120 | 0.201 | 0.451 | 4.937 |
| 0.16 | 0.115 | 0.194 | 0.456 | 4.935 |
| 0.33 | 0.112 | 0.189 | 0.459 | 4.939 |
| 0.49 | 0.114 | 0.186 | 0.462 | 4.949 |
| 0.64 | 0.115 | 0.185 | 0.462 | 4.956 |
| 0.79 | 0.118 | 0.184 | 0.463 | 4.951 |
| 0.93 | 0.125 | 0.183 | 0.464 | 4.942 |
| 1.09 | 0.145 | 0.180 | 0.465 | 4.936 |
| 1.25 | 0.174 | 0.177 | 0.467 | 4.938 |

Hop 2 takes the ion from the site of atom 14 in cell [0 0 0] to that of atom 11. At the highest image its neighbours are N at 3.24, N at 3.36, N at 3.40, N at 3.41, N at 3.44, N at 3.53 Å.

| Path (Å) | x | y | z | Energy (eV) |
| --- | --- | --- | --- | --- |
| 0.00 | 0.635 | 0.947 | 0.537 | 4.975 |
| 0.23 | 0.643 | 0.936 | 0.529 | 4.972 |
| 0.46 | 0.647 | 0.930 | 0.523 | 4.987 |
| 0.67 | 0.649 | 0.928 | 0.521 | 5.012 |
| 0.88 | 0.649 | 0.927 | 0.520 | 5.025 |
| 1.08 | 0.650 | 0.926 | 0.520 | 5.012 |
| 1.28 | 0.651 | 0.925 | 0.518 | 4.987 |
| 1.48 | 0.655 | 0.923 | 0.513 | 4.974 |
| 1.69 | 0.661 | 0.922 | 0.505 | 4.975 |

Hop 3 takes the ion from the site of atom 16 in cell [0 0 0] to that of atom 3. At the highest image its neighbours are N at 3.19, N at 3.29, N at 3.32, N at 3.35, N at 3.35, N at 3.38 Å.

| Path (Å) | x | y | z | Energy (eV) |
| --- | --- | --- | --- | --- |
| 0.00 | 0.679 | 0.464 | 0.494 | 4.934 |
| 0.16 | 0.680 | 0.470 | 0.488 | 4.934 |
| 0.32 | 0.678 | 0.475 | 0.484 | 4.942 |
| 0.47 | 0.676 | 0.477 | 0.482 | 4.953 |
| 0.61 | 0.674 | 0.478 | 0.481 | 4.958 |
| 0.75 | 0.671 | 0.480 | 0.481 | 4.950 |
| 0.90 | 0.662 | 0.483 | 0.480 | 4.938 |
| 1.05 | 0.644 | 0.488 | 0.479 | 4.932 |
| 1.21 | 0.619 | 0.494 | 0.479 | 4.934 |

Hop 4 takes the ion from the site of atom 13 in cell [0 0 0] to that of atom 12. At the highest image its neighbours are N at 3.33, N at 3.44, N at 3.47, N at 3.47, N at 3.50, N at 3.55 Å.

| Path (Å) | x | y | z | Energy (eV) |
| --- | --- | --- | --- | --- |
| 0.00 | 0.134 | 0.708 | 0.396 | 4.945 |
| 0.19 | 0.155 | 0.699 | 0.391 | 4.942 |
| 0.38 | 0.173 | 0.688 | 0.387 | 4.942 |
| 0.57 | 0.181 | 0.680 | 0.382 | 4.951 |
| 0.77 | 0.180 | 0.681 | 0.384 | 4.944 |
| 0.99 | 0.176 | 0.673 | 0.376 | 4.947 |
| 1.19 | 0.171 | 0.669 | 0.372 | 4.962 |
| 1.38 | 0.170 | 0.667 | 0.370 | 4.983 |
| 1.56 | 0.172 | 0.666 | 0.369 | 4.996 |

Hop 5 takes the ion from the site of atom 6 in cell [0 −1 0] to that of atom 1. At the highest image its neighbours are N at 3.37, N at 3.42, N at 3.45, N at 3.58, N at 3.59, Sb at 3.72 Å.

| Path (Å) | x | y | z | Energy (eV) |
| --- | --- | --- | --- | --- |
| 0.00 | 0.409 | -0.051 | 0.319 | 4.987 |
| 0.15 | 0.414 | -0.049 | 0.320 | 4.979 |
| 0.32 | 0.418 | -0.048 | 0.320 | 4.961 |
| 0.50 | 0.423 | -0.045 | 0.321 | 4.943 |
| 0.71 | 0.439 | -0.034 | 0.324 | 4.937 |
| 0.92 | 0.434 | -0.037 | 0.323 | 4.943 |
| 1.14 | 0.452 | -0.025 | 0.328 | 4.934 |
| 1.35 | 0.473 | -0.012 | 0.334 | 4.934 |
| 1.55 | 0.491 | -0.002 | 0.341 | 4.939 |

Hop 6 takes the ion from the site of atom 15 in cell [0 0 0] to that of atom 5. At the highest image its neighbours are N at 3.36, N at 3.46, N at 3.53, N at 3.58, N at 3.66, N at 3.66 Å.

| Path (Å) | x | y | z | Energy (eV) |
| --- | --- | --- | --- | --- |
| 0.00 | 0.579 | 0.399 | 0.328 | 5.001 |
| 0.13 | 0.583 | 0.395 | 0.328 | 4.995 |
| 0.27 | 0.588 | 0.392 | 0.329 | 4.986 |
| 0.42 | 0.593 | 0.389 | 0.329 | 4.970 |
| 0.57 | 0.598 | 0.381 | 0.330 | 4.957 |
| 0.74 | 0.596 | 0.369 | 0.330 | 4.950 |
| 0.92 | 0.584 | 0.355 | 0.329 | 4.948 |
| 1.10 | 0.567 | 0.340 | 0.327 | 4.948 |
| 1.28 | 0.551 | 0.326 | 0.327 | 4.953 |

Hop 7 takes the ion from the site of atom 17 in cell [1 0 0] to that of atom 2. At the highest image its neighbours are N at 3.22, N at 3.44, N at 3.46, N at 3.49, Se at 3.56, N at 3.60 Å.

| Path (Å) | x | y | z | Energy (eV) |
| --- | --- | --- | --- | --- |
| 0.00 | 1.074 | 0.708 | 0.581 | 4.962 |
| 0.21 | 1.046 | 0.708 | 0.588 | 4.958 |
| 0.42 | 1.019 | 0.708 | 0.594 | 4.962 |
| 0.63 | 1.005 | 0.706 | 0.598 | 4.976 |
| 0.83 | 1.002 | 0.706 | 0.600 | 4.988 |
| 0.98 | 1.001 | 0.705 | 0.600 | 4.980 |
| 1.14 | 0.999 | 0.704 | 0.602 | 4.967 |
| 1.30 | 1.001 | 0.700 | 0.605 | 4.961 |
| 1.47 | 1.008 | 0.695 | 0.609 | 4.965 |

Hop 8 takes the ion from the site of atom 9 in cell [0 0 0] to that of atom 4. At the highest image its neighbours are Ta at 1.92, Ta at 1.96, Ta at 2.23, N at 2.47, N at 2.81, Ta at 2.93 Å. The tries that converged had saddles at 1.899, 1.905 and 1.898 eV.

| Path (Å) | x | y | z | Energy (eV) |
| --- | --- | --- | --- | --- |
| 0.00 | 0.412 | 0.426 | 0.787 | 1.186 |
| 0.38 | 0.421 | 0.421 | 0.786 | 1.222 |
| 0.76 | 0.437 | 0.402 | 0.781 | 1.594 |
| 1.14 | 0.466 | 0.380 | 0.777 | 1.898 |
| 2.01 | 0.604 | 0.334 | 0.779 | 1.019 |
| 2.89 | 0.744 | 0.308 | 0.791 | 0.049 |
| 3.80 | 0.767 | 0.304 | 0.793 | 0.051 |
| 4.73 | 0.760 | 0.304 | 0.793 | 0.000 |
| 5.66 | 0.798 | 0.297 | 0.796 | 0.367 |

Hop 9 takes the ion from the site of atom 9 in cell [1 0 0] to that of atom 4. At the highest image its neighbours are Ta at 1.92, Ta at 1.96, Ta at 2.26, N at 2.47, N at 2.81, Ta at 2.92 Å. The tries that converged had saddles at 1.949, 1.952 and 1.943 eV.

| Path (Å) | x | y | z | Energy (eV) |
| --- | --- | --- | --- | --- |
| 0.00 | 1.354 | 0.426 | 0.787 | 1.189 |
| 0.41 | 1.340 | 0.422 | 0.786 | 1.213 |
| 0.81 | 1.297 | 0.402 | 0.781 | 1.603 |
| 1.21 | 1.240 | 0.378 | 0.777 | 1.943 |
| 2.09 | 1.055 | 0.332 | 0.780 | 1.027 |
| 2.96 | 0.906 | 0.307 | 0.791 | 0.042 |
| 3.81 | 0.883 | 0.302 | 0.794 | 0.030 |
| 4.64 | 0.886 | 0.303 | 0.794 | 0.017 |
| 5.48 | 0.843 | 0.296 | 0.797 | 0.373 |

Hop 10 takes the ion from the site of atom 9 in cell [1 0 0] to that of atom 7. At the highest image its neighbours are Ta at 1.88, Ta at 1.89, N at 2.66, Ta at 2.77, N at 2.79, N at 2.82 Å. The tries that converged had saddles at 0.780 and 0.787 eV.

| Path (Å) | x | y | z | Energy (eV) |
| --- | --- | --- | --- | --- |
| 0.00 | 1.323 | 0.463 | 0.786 | 0.547 |
| 0.52 | 1.319 | 0.464 | 0.786 | 0.555 |
| 1.03 | 1.311 | 0.475 | 0.781 | 0.568 |
| 1.53 | 1.281 | 0.499 | 0.775 | 0.648 |
| 2.01 | 1.209 | 0.522 | 0.776 | 0.780 |
| 2.77 | 1.087 | 0.553 | 0.782 | 0.344 |
| 3.54 | 1.011 | 0.575 | 0.786 | 0.014 |
| 4.33 | 1.015 | 0.574 | 0.786 | 0.000 |
| 5.10 | 0.995 | 0.580 | 0.784 | 0.365 |

Hop 11 takes the ion from the site of atom 9 in cell [0 0 0] to that of atom 7. At the highest image its neighbours are Ta at 1.88, Ta at 1.89, N at 2.66, N at 2.78, N at 2.80, Ta at 2.80 Å.

| Path (Å) | x | y | z | Energy (eV) |
| --- | --- | --- | --- | --- |
| 0.00 | 0.473 | 0.464 | 0.785 | 0.549 |
| 0.45 | 0.501 | 0.480 | 0.778 | 0.583 |
| 0.89 | 0.557 | 0.502 | 0.774 | 0.665 |
| 1.34 | 0.647 | 0.523 | 0.776 | 0.797 |
| 2.05 | 0.794 | 0.551 | 0.781 | 0.399 |
| 2.77 | 0.893 | 0.573 | 0.785 | 0.032 |
| 3.52 | 0.895 | 0.573 | 0.785 | 0.028 |
| 4.26 | 0.918 | 0.578 | 0.783 | 0.363 |
| 4.97 | 0.921 | 0.580 | 0.784 | 0.367 |

Hop 12 takes the ion from the site of atom 18 in cell [1 0 0] to that of atom 4. At the highest image its neighbours are Ta at 1.90, Ta at 1.90, N at 2.76, N at 2.81, N at 2.85, Se at 2.92 Å.

| Path (Å) | x | y | z | Energy (eV) |
| --- | --- | --- | --- | --- |
| 0.00 | 1.204 | 0.124 | 0.809 | 1.191 |
| 0.71 | 1.204 | 0.123 | 0.809 | 1.200 |
| 1.40 | 1.163 | 0.131 | 0.807 | 1.444 |
| 2.07 | 1.090 | 0.155 | 0.805 | 2.498 |
| 2.72 | 1.009 | 0.192 | 0.804 | 2.946 |
| 3.22 | 0.939 | 0.221 | 0.803 | 2.583 |
| 3.73 | 0.879 | 0.249 | 0.800 | 1.973 |
| 4.24 | 0.849 | 0.269 | 0.796 | 1.618 |
| 4.75 | 0.838 | 0.273 | 0.797 | 1.556 |

Hop 13 takes the ion from the site of atom 18 in cell [0 0 0] to that of atom 4. At the highest image its neighbours are Ta at 1.90, Ta at 1.90, N at 2.76, N at 2.81, N at 2.84, Se at 2.93 Å.

| Path (Å) | x | y | z | Energy (eV) |
| --- | --- | --- | --- | --- |
| 0.00 | 0.276 | 0.124 | 0.809 | 1.188 |
| 0.46 | 0.301 | 0.128 | 0.807 | 1.269 |
| 0.92 | 0.366 | 0.141 | 0.806 | 1.967 |
| 1.40 | 0.442 | 0.164 | 0.804 | 2.663 |
| 1.89 | 0.528 | 0.192 | 0.803 | 2.936 |
| 2.32 | 0.611 | 0.217 | 0.802 | 2.684 |
| 2.75 | 0.693 | 0.241 | 0.801 | 2.144 |
| 3.19 | 0.745 | 0.262 | 0.797 | 1.730 |
| 3.65 | 0.776 | 0.273 | 0.796 | 1.586 |

Hop 41 takes the ion from the site of atom 7 in cell [0 0 0] to that of atom 4. At the highest image its neighbours are Ta at 2.26, Ta at 2.27, N at 2.28, N at 2.28, Ta at 2.30, Ta at 2.46 Å.

| Path (Å) | x | y | z | Energy (eV) |
| --- | --- | --- | --- | --- |
| 0.00 | 0.958 | 0.588 | 0.777 | 1.247 |
| 0.96 | 0.956 | 0.582 | 0.783 | 1.377 |
| 1.91 | 0.955 | 0.565 | 0.796 | 1.836 |
| 2.85 | 0.943 | 0.518 | 0.823 | 3.244 |
| 3.77 | 0.923 | 0.464 | 0.839 | 3.765 |
| 4.75 | 0.894 | 0.400 | 0.841 | 3.482 |
| 5.73 | 0.849 | 0.333 | 0.821 | 1.944 |
| 6.72 | 0.820 | 0.291 | 0.802 | 0.910 |
| 7.73 | 0.810 | 0.284 | 0.796 | 0.561 |

Hop 49 takes the ion from the site of atom 7 in cell [0 0 0] to that of atom 2. At the highest image its neighbours are Ta at 1.94, Ta at 2.01, Ta at 2.01, N at 2.51, N at 2.51, N at 2.57 Å.

| Path (Å) | x | y | z | Energy (eV) |
| --- | --- | --- | --- | --- |
| 0.00 | 0.961 | 0.591 | 0.781 | 4.962 |
| 0.70 | 0.964 | 0.592 | 0.780 | 4.955 |
| 1.40 | 0.964 | 0.592 | 0.779 | 4.976 |
| 2.09 | 0.965 | 0.593 | 0.781 | 5.099 |
| 2.77 | 0.968 | 0.596 | 0.785 | 5.307 |
| 4.21 | 0.966 | 0.615 | 0.735 | 2.075 |
| 5.65 | 0.944 | 0.607 | 0.689 | 0.941 |
| 7.11 | 0.964 | 0.655 | 0.653 | 0.670 |
| 8.57 | 0.981 | 0.689 | 0.614 | 0.559 |

A hop's forward barrier is its saddle less its start, and its backward one the saddle less its end. The last column is the furthest that any other atom ends from where it began, which is large when the hop rearranges its surroundings.

| Hop | Length (Å) | Start (eV) | Saddle (eV) | End (eV) | Forward (eV) | Back (eV) | Steps | Others move (Å) |
| --- | --- | --- | --- | --- | --- | --- | --- | --- |
| 1 | 1.10 | 4.937 | 4.956 | 4.938 | 0.020 | 0.018 | 98 | 0.45 |
| 2 | 1.10 | 4.975 | 5.025 | 4.975 | 0.050 | 0.049 | 124 | 0.40 |
| 3 | 1.10 | 4.934 | 4.958 | 4.934 | 0.024 | 0.024 | 84 | 0.39 |
| 4 | 1.10 | 4.945 | 4.996 | 4.996 | 0.051 | 0.000 | 154 | 0.27 |
| 5 | 1.10 | 4.987 | 4.987 | 4.939 | 0.000 | 0.048 | 154 | 0.22 |
| 6 | 1.10 | 5.001 | 5.001 | 4.953 | 0.000 | 0.048 | 122 | 0.25 |
| 7 | 1.10 | 4.962 | 4.988 | 4.965 | 0.026 | 0.023 | 128 | 0.43 |
| 8 | 2.45 | 1.186 | 1.898 | 0.367 | 0.712 | 1.531 | 354 | 0.47 |
| 9 | 2.46 | 1.189 | 1.943 | 0.373 | 0.753 | 1.570 | 380 | 0.41 |
| 10 | 2.53 | 0.547 | 0.780 | 0.365 | 0.233 | 0.415 | 371 | 0.42 |
| 11 | 2.53 | 0.549 | 0.797 | 0.367 | 0.247 | 0.430 | 260 | 0.43 |
| 12 | 2.68 | 1.191 | 2.946 | 1.556 | 1.755 | 1.390 | 213 | 0.59 |
| 13 | 2.68 | 1.188 | 2.936 | 1.586 | 1.748 | 1.351 | 136 | 0.55 |
| 14 | 3.18 | did not converge |  |  |  |  |  |  |
| 15 | 3.19 | did not converge |  |  |  |  |  |  |
| 16 | 3.20 | did not converge |  |  |  |  |  |  |
| 17 | 3.22 | did not converge |  |  |  |  |  |  |
| 18 | 3.22 | did not converge |  |  |  |  |  |  |
| 19 | 3.22 | did not converge |  |  |  |  |  |  |
| 20 | 3.25 | did not converge |  |  |  |  |  |  |
| 21 | 3.26 | did not converge |  |  |  |  |  |  |
| 22 | 3.26 | did not converge |  |  |  |  |  |  |
| 23 | 3.27 | did not converge |  |  |  |  |  |  |
| 24 | 3.29 | did not converge |  |  |  |  |  |  |
| 25 | 3.29 | did not converge |  |  |  |  |  |  |
| 26 | 3.30 | did not converge |  |  |  |  |  |  |
| 27 | 3.35 | did not converge |  |  |  |  |  |  |
| 28 | 3.35 | did not converge |  |  |  |  |  |  |
| 29 | 3.36 | did not converge |  |  |  |  |  |  |
| 30 | 3.39 | did not converge |  |  |  |  |  |  |
| 31 | 3.39 | did not converge |  |  |  |  |  |  |
| 32 | 3.40 | did not converge |  |  |  |  |  |  |
| 33 | 3.41 | did not converge |  |  |  |  |  |  |
| 34 | 3.42 | did not converge |  |  |  |  |  |  |
| 35 | 3.46 | did not converge |  |  |  |  |  |  |
| 36 | 3.46 | did not converge |  |  |  |  |  |  |
| 37 | 3.47 | did not converge |  |  |  |  |  |  |
| 38 | 3.47 | did not converge |  |  |  |  |  |  |
| 39 | 3.48 | did not converge |  |  |  |  |  |  |
| 40 | 3.49 | did not converge |  |  |  |  |  |  |
| 41 | 3.50 | 1.247 | 3.765 | 0.561 | 2.518 | 3.203 | 234 | 0.46 |
| 42 | 3.51 | did not converge |  |  |  |  |  |  |
| 43 | 3.51 | did not converge |  |  |  |  |  |  |
| 44 | 3.52 | did not converge |  |  |  |  |  |  |
| 45 | 3.53 | did not converge |  |  |  |  |  |  |
| 46 | 3.54 | did not converge |  |  |  |  |  |  |
| 47 | 3.55 | did not converge |  |  |  |  |  |  |
| 48 | 3.55 | did not converge |  |  |  |  |  |  |
| 49 | 3.90 | 4.962 | 5.307 | 0.559 | 0.345 | 4.748 | 371 | 0.42 |

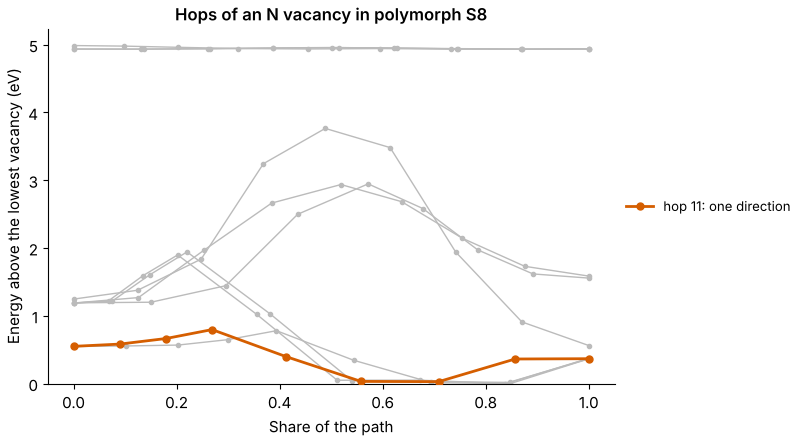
The energy along the ten lowest hops of an N vacancy in polymorph S8, with a point for each image of the band. The coloured ones are those that first open a way across the crystal.

The ends also give a vacancy's energy on each kind of site. Where the lowest and highest differ, the vacancy can relax in more than one way.

| Atoms | Lowest end (eV) | Highest end (eV) |
| --- | --- | --- |
| 9 | 0.365 | 0.373 |
| 7 | 0.547 | 0.561 |
| 4 | 1.186 | 1.247 |
| 18 | 1.556 | 1.586 |
| 16 | 4.934 | 4.934 |
| 3 | 4.934 | 4.934 |
| 8 | 4.937 | 4.937 |
| 10 | 4.938 | 4.938 |
| 6 | 4.939 | 4.939 |
| 12 | 4.945 | 4.945 |
| 15 | 4.953 | 4.953 |
| 2 | 4.962 | 4.962 |
| 17 | 4.965 | 4.965 |
| 11 | 4.975 | 4.975 |
| 14 | 4.975 | 4.975 |
| 1 | 4.987 | 4.987 |
| 13 | 4.996 | 4.996 |
| 5 | 5.001 | 5.001 |

An easy hop may only rattle a vacancy between two sites. So the hops and their copies under the symmetry were added in order of their saddles, until they joined a site to its own image in another cell. That saddle, measured from the lowest vacancy, is the barrier to crossing the crystal.

| Crosses | Barrier (eV) | Set by hop |
| --- | --- | --- |
| along [1 0 0] | 0.797 | 11 |

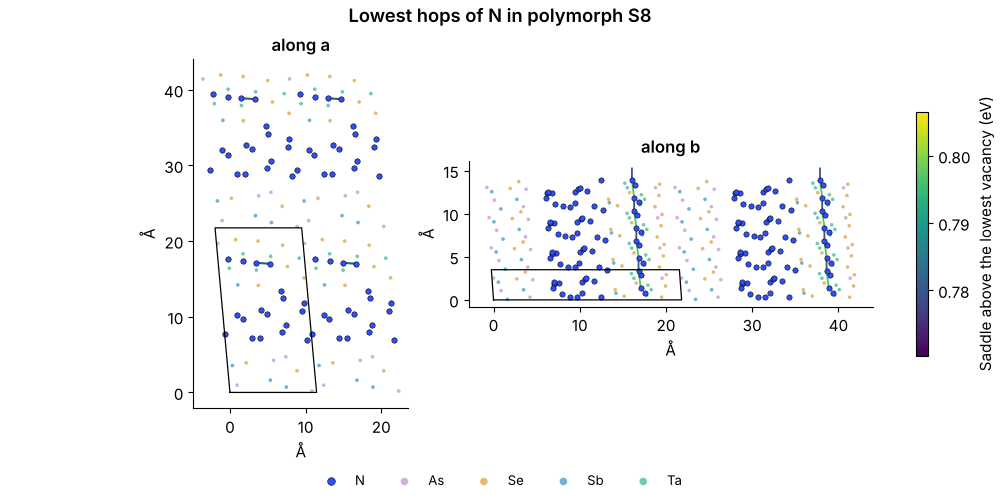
The N sites of polymorph S8 (outlined) and the hops between them whose saddles lie at most 0.80 eV above the lowest vacancy, drawn as straight lines and coloured by that height. They cross the crystal along [1 0 0]. The black outline is the smallest cell (a, b, c = 3.55, 11.59, 21.88 Å; α, β, γ = 95°, 93°, 99°), whose axes needn't be the conventional cell's. Hops that overlap in projection may lie at different depths.

A vacancy's strain and charge reach its images, so the limiting hop was found again in 5×2×1 cells (400 sites, 17.5 Å wide). The largest of the changes in a hop's forward barrier, its backward barrier and its saddle's height above the band's lowest point is taken as the error, or 0.01 eV if it's less.

| Hop | The band's energies in the larger box (eV) | Forward and back there (eV) | In the first box (eV) |
| --- | --- | --- | --- |
| 11 | 0.000, 0.054, 0.151, 0.286, 0.087, -0.343, -0.391, -0.244, -0.232 | 0.286, 0.517 | 0.247, 0.430 |

In hop 11 the difference between the ends, or the band's dip below its start, changes by over 0.1 eV, so the vacancy relaxed differently in the larger box.

An N vacancy crosses the crystal along [1 0 0] over 0.80 ± 0.09 eV. The error is the change in the limiting hop's own barrier in a larger box,
  though a way in more directions may need an earlier row's hop too, and share its error. It leaves out any change in that hop's height above the lowest vacancy, and the potential's own error. The barrier in another direction isn't known, as the bands that would join the sites that way did not converge. Of the 49 bands, 34 did not converge and are left out, so an easier way may exist.

With no vacancies put in, the molecular dynamics of the perfect crystal resolved a D for N at 300, 600, 900, 1175 and 1475 K. At 1475 K it was 6.3 × 10⁻⁴ cm²/s, with 112 of 144 atoms beyond 2 Å and 112 beyond 6 Å. Of the other atoms 52% went beyond 2 Å, so this may be a part of the box that slid, and not this ion's own motion.

N has a bond to N at 14 of its 18 sites, so the cell's charge, taken from its nominal one, needn't be that of a vacancy there.

